# Simulated properties of PtPb3Cl10, polymorph S13

The nominal charges in PtPb3Cl10 are Pt +4, Pb +2 and Cl -1. A structure search gave the polymorphs and their orderings their names. “The learned potential” is the interatomic potential of that search. These logs supplement a report on the compound, whose other calculations supply the inputs that aren't derived here.

S13, an ordered state, as relaxed in r²SCAN+rVV10 with no U, in fractional coordinates:
P-1; a 8.549, b 9.372, c 10.682, α 108.7, β 109.8, γ 101.6
Pt 2i 0.256 0.865 0.151
Pb 2i 0.021 0.436 0.709
Pb 2i 0.651 0.825 0.055
Pb 2i 0.667 0.711 0.481
Cl 2i 0.627 0.344 0.878
Cl 2i 0.545 0.045 0.259
Cl 2i 0.308 0.505 0.389
Cl 2i 0.149 0.158 0.682
Cl 2i 0.029 0.707 0.571
Cl 2i 0.388 0.556 0.762
Cl 2i 0.034 0.317 0.969
Cl 2i 0.845 0.921 0.818
Cl 2i 0.762 0.157 0.077
Cl 2i 0.719 0.123 0.622
Pt has 6 Cl at 2.32–2.35 Å; Pb has 5 or 6 Cl at 2.68–3.12 Å.
By those neighbours, no two Pt share an anion; the Pb polyhedra share corners, edges and faces with one another and form sheets. All the bonds between cations and anions together form a three-dimensional network.

A calculation below may use another cell or other axes, or relax the structure again.

## Thermal expansion and heat capacity of polymorph S13

The phonons here are calculated in the learned interatomic potential that was used for the structure search.

A harmonic crystal doesn't expand. A real one does because its frequencies change with strain, so that straining it can lower the phonons' free energy at the cost of some elastic energy. Two routes are taken. The first expands to first order about the static structure, which gives every direction. The second finds the least of the free energy over several volumes, which also gives the bulk modulus against temperature, but it keeps the static shape of the cell at each volume. Neither includes the change of frequency that the phonons' own amplitudes bring.

### Polymorph S13

The structure (P-1, 28 atoms) was taken from DFT and relaxed again in the learned potential, since phonons need a structure at rest in the forces that are used. Its volume went from 25.555 to 25.260 Å³ per atom, a change of −1.2%, and the furthest that an atom moved within the cell was 0.051 Å. The conventional cell is then a = 8.516, b = 9.332 and c = 10.625 Å, with α = 108.6°, β = 109.7° and γ = 101.4°.

The force constants come from moving each of the 28 atoms of the primitive cell by ±0.02 Å along three axes, in a supercell of 252 atoms whose shortest repeat is 18.3 Å. On a mesh of 10×8×8 wave vectors, which avoids Γ, the frequencies reach 10.77 THz and average 4.56 THz. As interpolated, the lowest is imaginary, at 0.27i THz, and the 0.11% of the modes that are imaginary or under 0.1 THz are left out of every sum.

The softest interpolated modes were calculated again in supercells that hold their wave vectors, which are given in the conventional cell's reciprocal axes.

| q | Atoms in the supercell | Lowest mode as interpolated (THz) | Calculated directly (THz) |
| --- | --- | --- | --- |
| (−1/9, 1/3, −2/9) | 252 | 0.27i | 0.42 |
| (1/2, 0, 0) | 56 | 0.13i | 0.36 |
| (1/8, −3/8, 1/4) | 224 | 0.28i | 0.46 |

The mesh's modes are spread as follows, per atom of the crystal. Each mode is divided among the elements by their shares of its kinetic energy.

| Frequency (THz) | All | Cl | Pt | Pb |
| --- | --- | --- | --- | --- |
| 0.00 to 0.36 | 0.0223 | 0.0055 | 0.0021 | 0.0147 |
| 0.36 to 0.72 | 0.0953 | 0.0218 | 0.0091 | 0.0645 |
| 0.72 to 1.08 | 0.1891 | 0.0368 | 0.0138 | 0.1385 |
| 1.08 to 1.44 | 0.1743 | 0.0431 | 0.0163 | 0.1149 |
| 1.44 to 1.80 | 0.1866 | 0.0631 | 0.0278 | 0.0957 |
| 1.80 to 2.15 | 0.1240 | 0.0502 | 0.0195 | 0.0542 |
| 2.15 to 2.51 | 0.1381 | 0.0769 | 0.0103 | 0.0508 |
| 2.51 to 2.87 | 0.1640 | 0.1119 | 0.0087 | 0.0434 |
| 2.87 to 3.23 | 0.1533 | 0.1265 | 0.0055 | 0.0213 |
| 3.23 to 3.59 | 0.0391 | 0.0345 | 0.0009 | 0.0037 |
| 3.59 to 3.95 | 0.0952 | 0.0871 | 0.0032 | 0.0049 |
| 3.95 to 4.31 | 0.0871 | 0.0818 | 0.0008 | 0.0045 |
| 4.31 to 4.67 | 0.1741 | 0.1690 | 0.0012 | 0.0039 |
| 4.67 to 5.03 | 0.1728 | 0.1665 | 0.0031 | 0.0032 |
| 5.03 to 5.39 | 0.1246 | 0.1178 | 0.0050 | 0.0018 |
| 5.39 to 5.74 | 0.1985 | 0.1851 | 0.0103 | 0.0032 |
| 5.74 to 6.10 | 0.1496 | 0.1347 | 0.0122 | 0.0027 |
| 6.10 to 6.46 | 0.0776 | 0.0708 | 0.0041 | 0.0026 |
| 6.46 to 6.82 | 0.0609 | 0.0569 | 0.0008 | 0.0032 |
| 6.82 to 7.18 | 0.0709 | 0.0655 | 0.0005 | 0.0049 |
| 7.18 to 7.54 | 0.0585 | 0.0549 | 0.0002 | 0.0034 |
| 7.54 to 7.90 | 0.0133 | 0.0124 | 0.0000 | 0.0009 |
| 9.33 to 9.69 | 0.0357 | 0.0327 | 0.0030 | 0.0000 |
| 9.69 to 10.05 | 0.1071 | 0.1021 | 0.0050 | 0.0001 |
| 10.05 to 10.41 | 0.1171 | 0.0957 | 0.0213 | 0.0001 |
| 10.41 to 10.77 | 0.1686 | 0.1391 | 0.0294 | 0.0002 |

#### Heat capacity and entropy

With x = hν/kT, a mode adds k·x²eˣ/(eˣ − 1)² to the heat capacity, k[x/(eˣ − 1) − ln(1 − e⁻ˣ)] to the entropy, and hν/2 + kT ln(1 − e⁻ˣ) to the free energy. These are averaged over the mesh, and given per atom. The mean square frequency is 29.65 THz², which corresponds to a Debye temperature of (h/k)·√(5⟨ν²⟩/3) = 337 K.

| T (K) | Free energy (meV) | Energy (meV) | Entropy (k) | Cv (k) | Cv (J/(g K)) |
| --- | --- | --- | --- | --- | --- |
| 0 | 28.26 | 28.26 | 0.0000 | 0.0000 | 0.0000 |
| 30 | 27.80 | 29.05 | 0.4838 | 0.7168 | 0.0712 |
| 40 | 27.28 | 29.78 | 0.7253 | 0.9714 | 0.0965 |
| 50 | 26.55 | 30.72 | 0.9676 | 1.2054 | 0.1198 |
| 75 | 23.82 | 33.86 | 1.5524 | 1.6863 | 0.1676 |
| 100 | 19.89 | 37.88 | 2.0872 | 2.0277 | 0.2015 |
| 125 | 14.87 | 42.52 | 2.5669 | 2.2660 | 0.2252 |
| 150 | 8.87 | 47.59 | 2.9957 | 2.4334 | 0.2419 |
| 200 | −5.67 | 58.57 | 3.7272 | 2.6402 | 0.2624 |
| 250 | −23.06 | 70.21 | 4.3298 | 2.7543 | 0.2737 |
| 300 | −42.84 | 82.24 | 4.8384 | 2.8224 | 0.2805 |
| 350 | −64.66 | 94.50 | 5.2770 | 2.8659 | 0.2848 |
| 400 | −88.24 | 106.92 | 5.6617 | 2.8951 | 0.2877 |
| 450 | −113.39 | 119.44 | 6.0040 | 2.9156 | 0.2898 |
| 500 | −139.93 | 132.03 | 6.3120 | 2.9306 | 0.2913 |
| 600 | −196.70 | 157.38 | 6.8482 | 2.9504 | 0.2932 |
| 700 | −257.73 | 182.86 | 7.3040 | 2.9625 | 0.2944 |
| 800 | −322.41 | 208.42 | 7.7001 | 2.9704 | 0.2952 |
| 900 | −390.30 | 234.05 | 8.0503 | 2.9759 | 0.2958 |
| 1000 | −461.05 | 259.71 | 8.3641 | 2.9798 | 0.2962 |

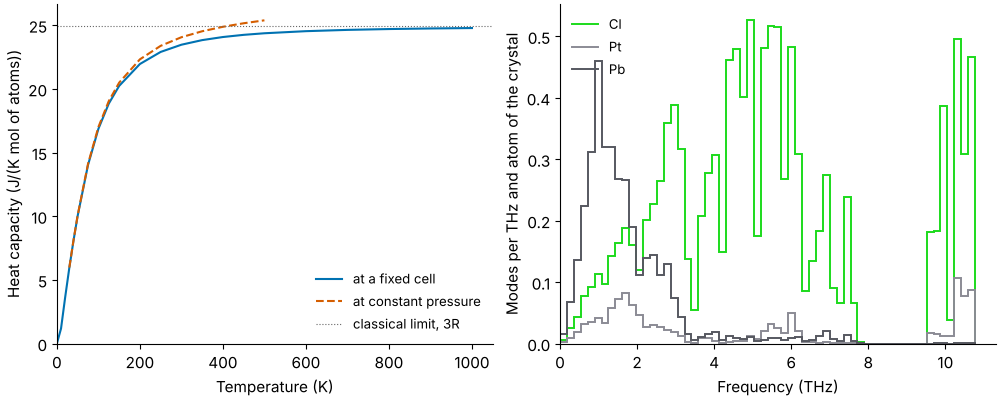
The lattice's heat capacity in S13 (left), and the density of the phonons from which it comes, divided among the elements by their shares of each mode's kinetic energy (right). The curve at constant pressure ends before the strain from warming passes 1.7% in the mean or 3% in one direction.

#### Stiffness

The cell was strained by ±0.6% in each of the six Voigt directions, with shears as engineering strains, and its atoms were relaxed each time. x, y and z are the Cartesian axes in which the conventional cell's unit vectors are a = (1.000, 0.000, 0.000), b = (−0.198, 0.980, 0.001), c = (−0.338, −0.395, 0.854). Stresses are in GPa, and positive in tension.

| Strain | xx | yy | zz | yz | xz | xy | Energy (meV/atom) | Largest shift (Å) |
| --- | --- | --- | --- | --- | --- | --- | --- | --- |
| +xx | 0.206 | 0.104 | 0.068 | −0.015 | 0.002 | 0.010 | 0.100 | 0.030 |
| −xx | −0.224 | −0.113 | −0.070 | 0.017 | −0.001 | −0.008 | 0.106 | 0.029 |
| +yy | 0.105 | 0.162 | 0.089 | 0.018 | 0.015 | 0.010 | 0.079 | 0.025 |
| −yy | −0.112 | −0.171 | −0.094 | −0.015 | −0.017 | −0.009 | 0.081 | 0.024 |
| +zz | 0.067 | 0.089 | 0.246 | 0.003 | −0.006 | −0.001 | 0.120 | 0.015 |
| −zz | −0.071 | −0.093 | −0.267 | 0.000 | 0.006 | 0.001 | 0.125 | 0.015 |
| +yz | −0.016 | 0.016 | 0.002 | 0.038 | −0.002 | −0.002 | 0.020 | 0.012 |
| −yz | 0.015 | −0.018 | −0.002 | −0.037 | 0.002 | 0.001 | 0.020 | 0.012 |
| +xz | 0.001 | 0.015 | −0.007 | −0.003 | 0.056 | −0.015 | 0.028 | 0.012 |
| −xz | −0.002 | −0.016 | 0.006 | 0.002 | −0.056 | 0.015 | 0.028 | 0.012 |
| +xy | 0.008 | 0.010 | −0.002 | −0.002 | −0.016 | 0.069 | 0.034 | 0.012 |
| −xy | −0.010 | −0.010 | 0.001 | 0.002 | 0.015 | −0.069 | 0.035 | 0.012 |

Each column of the stiffness is the difference between two such stresses over 0.012. So C₁₁ = (0.206 − (−0.224))/0.012 = 35.8 GPa. Making the matrix symmetric and giving it the relaxed structure's symmetry changes no entry by more than 0.1 GPa.

| C (GPa) | xx | yy | zz | yz | xz | xy |
| --- | --- | --- | --- | --- | --- | --- |
| xx | 35.8 | 18.1 | 11.5 | −2.6 | 0.3 | 1.5 |
| yy | 18.1 | 27.7 | 15.2 | 2.8 | 2.6 | 1.6 |
| zz | 11.5 | 15.2 | 42.7 | 0.3 | −1.0 | −0.2 |
| yz | −2.6 | 2.8 | 0.3 | 6.3 | −0.4 | −0.3 |
| xz | 0.3 | 2.6 | −1.0 | −0.4 | 9.3 | −2.6 |
| xy | 1.5 | 1.6 | −0.2 | −0.3 | −2.6 | 11.5 |

Its least eigenvalue is 4.0 GPa, so it resists every strain. Its inverse is the compliance S, and one over the sum of S's upper left nine entries is the static bulk modulus under even pressure, 21.1 GPa.

#### Grüneisen parameters

The force constants were calculated again in each of the twelve strained cells. A mode with eigenvector e and angular frequency ω then has γᵢ = −⟨e|∂D/∂εᵢ|e⟩/(2ω²) = −∂ln ω/∂εᵢ, where D is the dynamical matrix, and its volume parameter is the mean of γ along x, y and z. The optical modes at Γ are these. Modes within 0.005 THz share their mean. No separate long-range electric term is added to the phonons, so the splitting of longitudinal from transverse optical modes is missing at Γ and rough near it.

| Mode | THz | Mostly | γ xx | γ yy | γ zz | γ volume |
| --- | --- | --- | --- | --- | --- | --- |
| 4 | 0.68 | Pb 79% | 1.62 | −0.65 | 0.39 | 0.45 |
| 5 | 0.81 | Pb 74% | 1.85 | −2.79 | −1.86 | −0.93 |
| 6 | 0.82 | Pb 72% | 1.34 | 0.55 | 1.31 | 1.07 |
| 7 | 0.95 | Pb 49% | 1.15 | −2.50 | 1.61 | 0.09 |
| 8 | 0.96 | Pb 95% | 2.50 | 1.51 | −0.24 | 1.25 |
| 9 | 1.11 | Pb 87% | 0.22 | 0.03 | −0.37 | −0.04 |
| 10 | 1.12 | Pb 83% | 0.85 | 1.36 | 1.63 | 1.28 |
| 11 | 1.25 | Pb 52% | 2.87 | 0.71 | 0.97 | 1.51 |
| 12 | 1.27 | Pb 87% | 1.22 | 1.47 | 2.56 | 1.75 |
| 13 | 1.33 | Pb 73% | 2.22 | −0.68 | 1.86 | 1.14 |
| 14 | 1.34 | Pb 63% | 0.56 | 0.92 | 0.34 | 0.61 |
| 15 | 1.50 | Cl 43% | 0.04 | 1.20 | −1.00 | 0.08 |
| 16 | 1.51 | Pb 63% | 0.04 | 1.20 | −1.00 | 0.08 |
| 17 | 1.56 | Pb 58% | −0.05 | −0.03 | 0.79 | 0.23 |
| 18 | 1.59 | Pb 55% | 0.63 | 0.99 | 2.46 | 1.36 |
| 19 | 1.77 | Pb 51% | −0.15 | 0.21 | 2.65 | 0.90 |
| 20 | 1.80 | Pb 50% | 2.33 | 0.92 | 1.39 | 1.54 |
| 21 | 1.90 | Pb 50% | 1.16 | 1.58 | 1.17 | 1.30 |
| 22 | 2.08 | Cl 46% | 0.76 | 1.70 | 2.56 | 1.67 |
| 23 | 2.10 | Cl 62% | 2.12 | 1.03 | −0.23 | 0.97 |
| 24 | 2.18 | Cl 57% | 0.74 | 1.81 | 0.79 | 1.11 |
| 25 | 2.30 | Cl 80% | 1.42 | 1.97 | 0.36 | 1.25 |
| 26 | 2.50 | Pb 66% | 2.25 | 2.13 | 0.51 | 1.63 |
| 27 | 2.56 | Cl 72% | 1.12 | 0.13 | 1.54 | 0.93 |
| 28 | 2.70 | Cl 76% | 1.32 | 1.33 | 0.39 | 1.01 |
| 29 | 2.77 | Cl 52% | 2.14 | 2.34 | 0.52 | 1.66 |
| 30 | 2.82 | Cl 80% | 0.76 | 0.09 | 0.52 | 0.46 |
| 31 | 2.86 | Cl 73% | 0.75 | 0.64 | −0.45 | 0.31 |
| 32 | 3.00 | Cl 88% | 1.86 | 2.35 | 1.20 | 1.80 |
| 33 | 3.01 | Cl 90% | 1.86 | 2.35 | 1.20 | 1.80 |
| 34 | 3.04 | Cl 72% | 1.59 | 1.72 | 1.60 | 1.64 |
| 35 | 3.12 | Cl 85% | 1.31 | 0.77 | 1.55 | 1.21 |
| 36 | 3.29 | Cl 82% | 2.27 | 1.04 | 0.22 | 1.18 |
| 37 | 3.60 | Cl 87% | 1.41 | 1.53 | 0.46 | 1.14 |
| 38 | 3.82 | Cl 93% | 1.31 | 1.50 | 0.40 | 1.07 |
| 39 | 3.82 | Cl 95% | 1.31 | 1.50 | 0.40 | 1.07 |
| 40 | 3.94 | Cl 92% | 0.57 | 0.00 | −1.00 | −0.14 |
| 41 | 4.01 | Cl 92% | −0.04 | 0.88 | −0.63 | 0.07 |
| 42 | 4.25 | Cl 97% | 1.21 | 0.34 | −0.41 | 0.38 |
| 43 | 4.39 | Cl 97% | 1.47 | 1.31 | −0.12 | 0.89 |
| 44 | 4.42 | Cl 97% | 1.38 | 0.19 | −0.58 | 0.33 |
| 45 | 4.46 | Cl 99% | 1.32 | 0.84 | 0.54 | 0.90 |
| 46 | 4.59 | Cl 98% | 0.56 | 0.39 | −0.06 | 0.30 |
| 47 | 4.67 | Cl 99% | 1.25 | 0.59 | 0.61 | 0.82 |
| 48 | 4.82 | Cl 98% | 0.65 | 0.50 | 0.55 | 0.57 |
| 49 | 4.82 | Cl 98% | 0.65 | 0.50 | 0.55 | 0.57 |
| 50 | 4.94 | Cl 96% | 0.72 | 0.34 | 0.69 | 0.59 |
| 51 | 4.96 | Cl 93% | 0.30 | 0.24 | 0.18 | 0.24 |
| 52 | 5.19 | Cl 93% | 0.88 | 0.44 | 0.55 | 0.63 |
| 53 | 5.24 | Cl 96% | 0.57 | 0.38 | 0.32 | 0.42 |
| 54 | 5.26 | Cl 94% | 0.67 | 0.39 | 0.07 | 0.38 |
| 55 | 5.31 | Cl 96% | 0.75 | 0.71 | 0.10 | 0.52 |
| 56 | 5.51 | Cl 97% | 0.35 | 1.31 | 0.11 | 0.59 |
| 57 | 5.55 | Cl 93% | 1.04 | 0.45 | 0.60 | 0.70 |
| 58 | 5.57 | Cl 95% | 0.59 | 0.48 | 0.53 | 0.53 |
| 59 | 5.68 | Cl 92% | 0.50 | 0.46 | 1.57 | 0.84 |
| 60 | 5.70 | Cl 93% | 0.65 | 0.47 | 0.25 | 0.46 |
| 61 | 5.72 | Cl 88% | 0.94 | 0.71 | 0.67 | 0.77 |
| 62 | 5.93 | Cl 88% | 0.51 | 0.53 | 0.43 | 0.49 |
| 63 | 5.93 | Cl 89% | 0.55 | 0.80 | 0.44 | 0.60 |
| 64 | 6.03 | Cl 88% | 0.13 | 0.64 | 0.37 | 0.38 |
| 65 | 6.07 | Cl 93% | 0.23 | 0.56 | 0.84 | 0.54 |
| 66 | 6.17 | Cl 93% | 0.71 | 0.71 | 1.07 | 0.83 |
| 67 | 6.56 | Cl 92% | 0.60 | 0.38 | 1.26 | 0.74 |
| 68 | 6.74 | Cl 94% | 0.58 | 0.39 | 0.47 | 0.48 |
| 69 | 6.84 | Cl 93% | 0.15 | 0.13 | 1.09 | 0.46 |
| 70 | 6.90 | Cl 95% | 1.23 | 0.79 | 0.79 | 0.94 |
| 71 | 7.38 | Cl 93% | 0.32 | 0.26 | 0.91 | 0.50 |
| 72 | 7.39 | Cl 95% | 0.37 | 0.48 | 1.11 | 0.65 |
| 73 | 9.66 | Cl 91% | 0.41 | 0.19 | 0.54 | 0.38 |
| 74 | 9.70 | Cl 91% | 0.62 | 0.24 | 0.63 | 0.50 |
| 75 | 9.91 | Cl 99% | 0.13 | 0.32 | 0.37 | 0.27 |
| 76 | 10.00 | Cl 94% | −0.20 | 0.25 | 0.15 | 0.07 |
| 77 | 10.27 | Cl 77% | 0.34 | 0.37 | 0.21 | 0.31 |
| 78 | 10.29 | Cl 80% | 0.45 | 0.38 | 0.44 | 0.42 |
| 79 | 10.36 | Cl 91% | 0.52 | 0.40 | 0.54 | 0.49 |
| 80 | 10.42 | Cl 83% | 0.29 | 0.30 | 0.47 | 0.35 |
| 81 | 10.50 | Cl 79% | 0.36 | 0.43 | 0.63 | 0.47 |
| 82 | 10.52 | Cl 75% | 0.37 | 0.41 | 0.72 | 0.50 |
| 83 | 10.68 | Cl 86% | 0.23 | 0.35 | 0.09 | 0.22 |
| 84 | 10.72 | Cl 89% | 0.38 | 0.41 | 0.24 | 0.34 |

Over the whole mesh, with the branches numbered by frequency at each wave vector:

| Branch | Range (THz) | Mean γ | Its standard deviation | Heat capacity at 300 K (k) | Mostly |
| --- | --- | --- | --- | --- | --- |
| 1 | 0.27i to 0.57 | 4.66 | 7.41 | 0.909 | Pb 70% |
| 2 | 0.13 to 0.75 | 2.22 | 1.59 | 0.999 | Pb 64% |
| 3 | 0.21 to 0.83 | 1.62 | 1.07 | 0.999 | Pb 67% |
| 4 | 0.55 to 0.88 | 1.15 | 0.80 | 0.999 | Pb 69% |
| 5 | 0.68 to 0.95 | 1.23 | 0.76 | 0.999 | Pb 72% |
| 6 | 0.77 to 0.99 | 1.16 | 0.54 | 0.998 | Pb 74% |
| 7 | 0.87 to 1.03 | 1.15 | 0.62 | 0.998 | Pb 74% |
| 8 | 0.93 to 1.10 | 1.10 | 0.55 | 0.998 | Pb 74% |
| 9 | 0.97 to 1.15 | 1.09 | 0.55 | 0.998 | Pb 76% |
| 10 | 1.06 to 1.23 | 1.14 | 0.64 | 0.997 | Pb 72% |
| 11 | 1.11 to 1.35 | 1.42 | 0.48 | 0.997 | Pb 69% |
| 12 | 1.23 to 1.41 | 1.34 | 0.55 | 0.996 | Pb 66% |
| 13 | 1.29 to 1.48 | 1.15 | 0.45 | 0.996 | Pb 59% |
| 14 | 1.33 to 1.52 | 1.16 | 0.44 | 0.996 | Pb 55% |
| 15 | 1.41 to 1.57 | 1.11 | 0.44 | 0.995 | Pb 57% |
| 16 | 1.50 to 1.65 | 1.22 | 0.49 | 0.995 | Pb 48% |
| 17 | 1.55 to 1.74 | 1.24 | 0.45 | 0.994 | Pb 50% |
| 18 | 1.60 to 1.80 | 1.36 | 0.45 | 0.994 | Pb 49% |
| 19 | 1.70 to 1.87 | 1.26 | 0.50 | 0.993 | Pb 50% |
| 20 | 1.77 to 1.94 | 0.87 | 0.44 | 0.993 | Pb 47% |
| 21 | 1.89 to 2.02 | 0.79 | 0.44 | 0.992 | Pb 43% |
| 22 | 1.95 to 2.11 | 0.57 | 0.35 | 0.991 | Cl 41% |
| 23 | 2.09 to 2.29 | 0.99 | 0.15 | 0.990 | Cl 52% |
| 24 | 2.18 to 2.35 | 0.97 | 0.17 | 0.989 | Cl 57% |
| 25 | 2.30 to 2.47 | 0.96 | 0.29 | 0.988 | Cl 57% |
| 26 | 2.39 to 2.54 | 1.18 | 0.21 | 0.987 | Cl 54% |
| 27 | 2.42 to 2.65 | 1.28 | 0.29 | 0.986 | Cl 64% |
| 28 | 2.54 to 2.74 | 1.29 | 0.26 | 0.985 | Cl 67% |
| 29 | 2.63 to 2.79 | 1.32 | 0.23 | 0.984 | Cl 71% |
| 30 | 2.70 to 2.86 | 1.09 | 0.32 | 0.984 | Cl 70% |
| 31 | 2.80 to 2.94 | 1.13 | 0.36 | 0.983 | Cl 70% |
| 32 | 2.86 to 3.03 | 1.15 | 0.36 | 0.982 | Cl 81% |
| 33 | 2.93 to 3.08 | 1.26 | 0.25 | 0.981 | Cl 83% |
| 34 | 2.97 to 3.17 | 1.30 | 0.24 | 0.980 | Cl 86% |
| 35 | 3.06 to 3.26 | 1.17 | 0.16 | 0.979 | Cl 84% |
| 36 | 3.22 to 3.50 | 1.24 | 0.21 | 0.976 | Cl 88% |
| 37 | 3.51 to 3.73 | 0.96 | 0.20 | 0.972 | Cl 91% |
| 38 | 3.70 to 3.92 | 0.71 | 0.27 | 0.970 | Cl 91% |
| 39 | 3.79 to 4.01 | 0.43 | 0.40 | 0.968 | Cl 92% |
| 40 | 3.93 to 4.12 | 0.22 | 0.20 | 0.966 | Cl 94% |
| 41 | 4.02 to 4.36 | 0.43 | 0.25 | 0.963 | Cl 95% |
| 42 | 4.24 to 4.46 | 0.75 | 0.19 | 0.961 | Cl 96% |
| 43 | 4.33 to 4.51 | 0.75 | 0.23 | 0.959 | Cl 97% |
| 44 | 4.36 to 4.57 | 0.74 | 0.27 | 0.958 | Cl 97% |
| 45 | 4.46 to 4.63 | 0.62 | 0.25 | 0.957 | Cl 97% |
| 46 | 4.52 to 4.71 | 0.55 | 0.17 | 0.956 | Cl 98% |
| 47 | 4.62 to 4.82 | 0.60 | 0.16 | 0.954 | Cl 97% |
| 48 | 4.69 to 4.87 | 0.56 | 0.16 | 0.952 | Cl 97% |
| 49 | 4.79 to 4.92 | 0.58 | 0.19 | 0.951 | Cl 96% |
| 50 | 4.87 to 4.99 | 0.55 | 0.14 | 0.950 | Cl 96% |
| 51 | 4.95 to 5.09 | 0.54 | 0.10 | 0.948 | Cl 95% |
| 52 | 5.12 to 5.25 | 0.67 | 0.09 | 0.945 | Cl 94% |
| 53 | 5.18 to 5.33 | 0.45 | 0.17 | 0.943 | Cl 96% |
| 54 | 5.25 to 5.40 | 0.41 | 0.24 | 0.941 | Cl 94% |
| 55 | 5.29 to 5.47 | 0.56 | 0.17 | 0.940 | Cl 94% |
| 56 | 5.43 to 5.53 | 0.58 | 0.15 | 0.938 | Cl 92% |
| 57 | 5.47 to 5.60 | 0.65 | 0.14 | 0.937 | Cl 92% |
| 58 | 5.53 to 5.64 | 0.67 | 0.12 | 0.936 | Cl 93% |
| 59 | 5.58 to 5.72 | 0.64 | 0.17 | 0.935 | Cl 94% |
| 60 | 5.61 to 5.81 | 0.70 | 0.15 | 0.933 | Cl 94% |
| 61 | 5.71 to 5.90 | 0.62 | 0.13 | 0.931 | Cl 93% |
| 62 | 5.86 to 6.00 | 0.52 | 0.21 | 0.928 | Cl 90% |
| 63 | 5.93 to 6.05 | 0.42 | 0.17 | 0.927 | Cl 88% |
| 64 | 6.01 to 6.13 | 0.51 | 0.14 | 0.925 | Cl 89% |
| 65 | 6.05 to 6.22 | 0.57 | 0.12 | 0.924 | Cl 91% |
| 66 | 6.12 to 6.33 | 0.64 | 0.13 | 0.921 | Cl 91% |
| 67 | 6.37 to 6.62 | 0.62 | 0.16 | 0.915 | Cl 93% |
| 68 | 6.62 to 6.88 | 0.56 | 0.10 | 0.908 | Cl 94% |
| 69 | 6.80 to 6.98 | 0.65 | 0.17 | 0.905 | Cl 93% |
| 70 | 6.84 to 7.19 | 0.60 | 0.09 | 0.902 | Cl 92% |
| 71 | 7.24 to 7.49 | 0.57 | 0.06 | 0.892 | Cl 94% |
| 72 | 7.41 to 7.74 | 0.63 | 0.06 | 0.887 | Cl 94% |
| 73 | 9.65 to 9.68 | 0.40 | 0.02 | 0.823 | Cl 92% |
| 74 | 9.69 to 9.75 | 0.49 | 0.01 | 0.821 | Cl 92% |
| 75 | 9.89 to 9.95 | 0.27 | 0.03 | 0.814 | Cl 99% |
| 76 | 9.99 to 10.04 | 0.15 | 0.04 | 0.811 | Cl 95% |
| 77 | 10.20 to 10.32 | 0.34 | 0.05 | 0.803 | Cl 76% |
| 78 | 10.24 to 10.34 | 0.45 | 0.05 | 0.802 | Cl 76% |
| 79 | 10.35 to 10.39 | 0.37 | 0.06 | 0.799 | Cl 92% |
| 80 | 10.39 to 10.46 | 0.32 | 0.04 | 0.797 | Cl 84% |
| 81 | 10.50 to 10.63 | 0.46 | 0.02 | 0.793 | Cl 77% |
| 82 | 10.52 to 10.69 | 0.48 | 0.04 | 0.791 | Cl 77% |
| 83 | 10.68 to 10.73 | 0.28 | 0.04 | 0.788 | Cl 86% |
| 84 | 10.70 to 10.77 | 0.33 | 0.05 | 0.786 | Cl 87% |

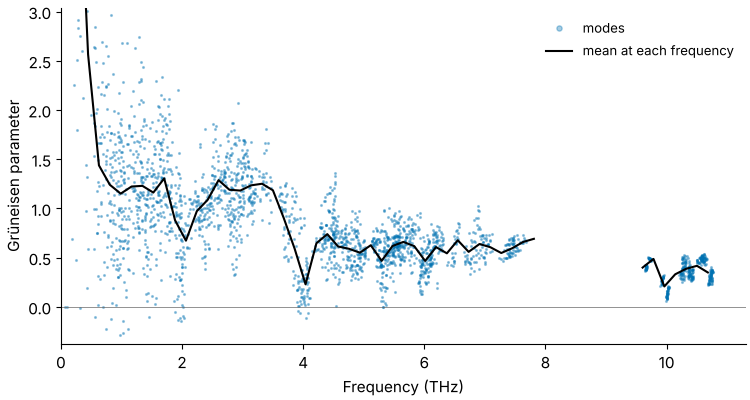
The volume Grüneisen parameters of 2,500 modes of S13 picked at random from the mesh, of which 32 lie outside the plot. A positive one softens as the crystal swells. Modes with a negative one hold 1.2% of the heat capacity at 300 K.

#### Expansion to first order

Warming at a fixed cell builds up a thermal pressure, positive in compression, whose slope with temperature is Σ c·γᵢ/V over the modes, where c is a mode's heat capacity. Letting the cell yield turns that into α = S·Σ c·γ/V. At 300 K, Cv = 2.8224 k per atom and V = 25.260 Å³ per atom, so Cv/V = 1.5427 MPa/K.

| Direction | γ, weighted by heat capacity | Thermal pressure's slope (MPa/K) | α (10⁻⁶/K) |
| --- | --- | --- | --- |
| xx | 1.077 | 1.662 | 20.04 |
| yy | 0.886 | 1.367 | 40.03 |
| zz | 0.670 | 1.033 | 5.31 |
| yz | −0.247 | −0.380 | −70.49 |
| xz | 0.217 | 0.335 | 16.51 |
| xy | −0.100 | −0.154 | −19.56 |

The first three add up to a volume coefficient of 65.4×10⁻⁶/K, and the shears are engineering strains. The tensor's principal values are −16.7, 16.6, 65.5×10⁻⁶/K. Zero-point motion alone swells the static cell by 0.52% in volume. The heat capacity at constant pressure adds T·V·α·C·α, which is 0.0707 k per atom at 300 K.

| T (K) | γ = αBV/Cv | α along a (10⁻⁶/K) | along b | along c | α volume | Volume over the static one (%) | Cp (J/(K mol of atoms)) |
| --- | --- | --- | --- | --- | --- | --- | --- |
| 30 | 1.415 | 6.60 | 19.53 | 14.77 | 26.25 | 0.565 | 5.973 |
| 40 | 1.304 | 8.87 | 23.76 | 16.97 | 32.80 | 0.594 | 8.102 |
| 50 | 1.223 | 10.82 | 27.31 | 18.64 | 38.16 | 0.630 | 10.063 |
| 75 | 1.093 | 14.33 | 33.35 | 21.73 | 47.72 | 0.738 | 14.108 |
| 100 | 1.022 | 16.40 | 36.79 | 23.88 | 53.63 | 0.866 | 17.001 |
| 125 | 0.979 | 17.65 | 38.88 | 25.38 | 57.41 | 1.005 | 19.038 |
| 150 | 0.951 | 18.43 | 40.21 | 26.42 | 59.92 | 1.152 | 20.487 |
| 200 | 0.920 | 19.32 | 41.74 | 27.71 | 62.88 | 1.459 | 22.319 |
| 250 | 0.904 | 19.78 | 42.54 | 28.41 | 64.46 | 1.778 | 23.379 |
| 300 | 0.895 | 20.04 | 43.00 | 28.83 | 65.38 | 2.103 | 24.055 |
| 350 | 0.889 | 20.20 | 43.29 | 29.10 | 65.96 | 2.431 | 24.524 |
| 400 | 0.885 | 20.30 | 43.49 | 29.28 | 66.35 | 2.762 | 24.874 |
| 450 | 0.883 | 20.38 | 43.62 | 29.40 | 66.62 | 3.095 | 25.152 |
| 500 | 0.881 | 20.43 | 43.72 | 29.49 | 66.82 | 3.428 | 25.382 |

Under 30 K the mesh is too coarse for the few modes that count. By 600 K the strain from warming has passed 1.7% in the mean or 3% in one direction, and a theory of first order gives no value.

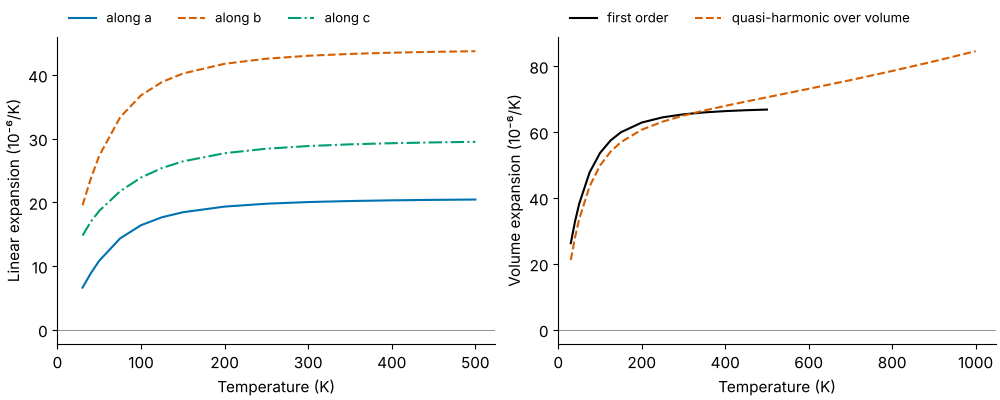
The coefficients of thermal expansion of S13, along the conventional cell's axes to first order (left) and of its volume (right). The first-order curves end before the strain from warming passes 1.7% in the mean or 3% in one direction. The quasi-harmonic curve ends where its least free energy leaves the volumes in the fit, or at 1,000 K.

#### The quasi-harmonic approximation over volume

At each of these volumes the cell's shape and the atoms were relaxed in the static potential, and the phonons were calculated again. Energies are in meV per atom, the static one being measured from the static minimum.

| Change (%) | Volume (Å³/atom) | Static energy | Static pressure (GPa) | Lowest mode (THz) | Mean (THz) | Phonons' free energy at 0 K | 300 K | 600 K | 900 K | In the fit |
| --- | --- | --- | --- | --- | --- | --- | --- | --- | --- | --- |
| −3.5 | 24.376 | 2.30 | 0.891 | 0.22i | 4.681 | 29.04 | −39.75 | −190.75 | −381.48 | no |
| −2.0 | 24.754 | 0.71 | 0.472 | 0.26i | 4.618 | 28.65 | −41.41 | −193.96 | −386.26 | yes |
| −1.0 | 25.007 | 0.17 | 0.221 | 0.27i | 4.587 | 28.46 | −42.10 | −195.27 | −388.20 | yes |
| 0.0 | 25.260 | 0.00 | 0.000 | 0.27i | 4.555 | 28.26 | −42.84 | −196.70 | −390.30 | yes |
| 1.0 | 25.512 | 0.16 | −0.202 | 0.27i | 4.529 | 28.10 | −43.34 | −197.64 | −391.68 | yes |
| 2.0 | 25.765 | 0.63 | −0.390 | 0.28i | 4.504 | 27.94 | −43.92 | −198.77 | −393.37 | yes |
| 3.5 | 26.144 | 1.84 | −0.628 | 0.29i | 4.465 | 27.70 | −44.99 | −200.87 | −396.52 | yes |
| 5.0 | 26.523 | 3.53 | −0.820 | 0.30i | 4.433 | 27.50 | −45.77 | −202.40 | −398.82 | yes |
| 7.0 | 27.028 | 6.48 | −1.041 | 0.32i | 4.391 | 27.24 | −46.91 | −204.61 | −402.09 | yes |
| 9.5 | 27.659 | 11.01 | −1.248 | 0.33i | 4.349 | 26.98 | −48.17 | −207.07 | −405.75 | yes |

Modes that are imaginary or under 0.1 THz are left out of the sums, and take their entropy with them. So the fit uses the longest run of volumes round the static one in which a real lowest mode keeps a third of its frequency, the share that is left out changes by under 0.05%, the cell relaxed, and the results lie on smooth curves.

The static energy is fitted by a third-order Birch–Murnaghan curve, which gives the calculated pressures within 0.01 GPa, and the phonons' free energy by a parabola, which misses it at 300 K by at most 0.095 meV per atom. Their sum F is least at the equilibrium volume. There B = V·∂²F/∂V², α = (∂s/∂V)/B with s the entropy, and Cp = Cv + T·V·B·α².

| T (K) | Volume (Å³/atom) | B (GPa) | α volume (10⁻⁶/K) | The same to first order | Cp (J/(K mol of atoms)) |
| --- | --- | --- | --- | --- | --- |
| 0 | 25.3935 | 20.7 | 0.0 | 0.0 | 0.000 |
| 50 | 25.4138 | 20.5 | 33.5 | 38.2 | 10.084 |
| 75 | 25.4385 | 20.3 | 43.5 | 47.7 | 14.112 |
| 100 | 25.4683 | 20.1 | 49.8 | 53.6 | 16.983 |
| 125 | 25.5017 | 19.9 | 54.0 | 57.4 | 18.996 |
| 150 | 25.5373 | 19.7 | 56.9 | 59.9 | 20.421 |
| 200 | 25.6128 | 19.3 | 60.7 | 62.9 | 22.206 |
| 250 | 25.6920 | 18.9 | 63.1 | 64.5 | 23.221 |
| 300 | 25.7747 | 18.5 | 65.0 | 65.4 | 23.855 |
| 350 | 25.8597 | 18.0 | 66.5 | 66.0 | 24.285 |
| 400 | 25.9469 | 17.6 | 67.9 | 66.3 | 24.597 |
| 450 | 26.0355 | 17.2 | 69.3 | 66.6 | 24.839 |
| 500 | 26.1270 | 16.8 | 70.5 | 66.8 | 25.036 |
| 600 | 26.3150 | 15.9 | 73.1 | none | 25.351 |
| 700 | 26.5119 | 15.1 | 75.8 | none | 25.608 |
| 800 | 26.7174 | 14.3 | 78.5 | none | 25.838 |
| 900 | 26.9316 | 13.5 | 81.4 | none | 26.055 |
| 1000 | 27.1560 | 12.8 | 84.5 | none | 26.266 |

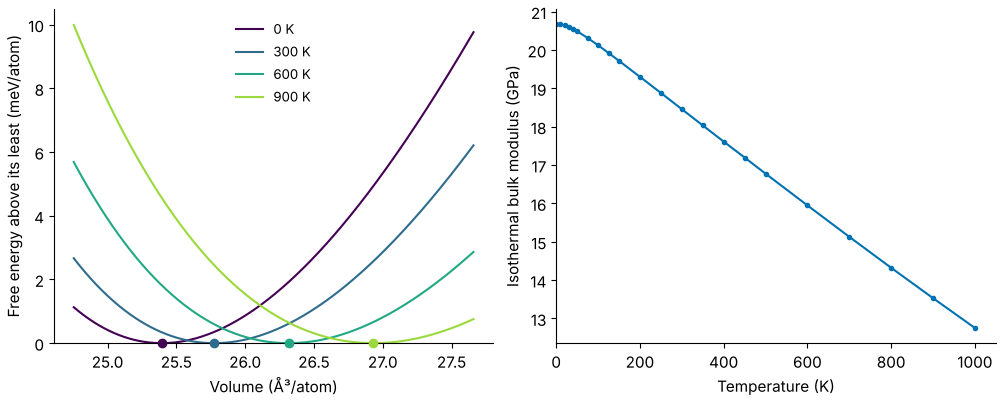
The fitted quasi-harmonic free energy of S13 against volume, each curve measured from its own lowest value, with a dot on each minimum that lies inside the range (left). The bulk modulus is the curvature at the minimum (right).

#### Error bars

A repeat of S13 in a supercell of 112 atoms had 0.65% of its interpolated modes imaginary beyond 0.3i THz, so it gives no value, and the results are sensitive to those settings.

The fit over volume was repeated without an outer volume.

| Fit | B (GPa) | α volume (10⁻⁶/K) |
| --- | --- | --- |
| All volumes | 18.46 | 65.00 |
| Without the smallest | 18.35 | 65.33 |
| Without the largest | 18.34 | 65.50 |

| Value | Source | Arithmetic | Change |
| --- | --- | --- | --- |
| Volume expansion, first order (10⁻⁶/K) | the two theories | 65.00 − 65.38 | −0.38 |
| Volume expansion, quasi-harmonic over volume (10⁻⁶/K) | the two theories | 65.38 − 65.00 | 0.38 |
| Volume expansion, quasi-harmonic over volume (10⁻⁶/K) | the fit's range | 65.50 − 65.00 | 0.50 |
| Grüneisen parameter, αBV/Cv | the two theories | −0.38 × 0.0137, which is BV/Cv in 10⁶ K | −0.01 |
| Cp (J/(K mol of atoms)) | the expansion's bar | 2 × 0.38/98.82 × 0.59, which is Cp − Cv; 98.82 is the sum of the principal expansions without their signs | 0.00 |
| Bulk modulus, quasi-harmonic over volume (GPa) | the fit's range | 18.34 − 18.46 | −0.12 |

A value's bar is the root of the sum of the squares of its changes, and at least one in the last place that is printed.

### The polymorph's values

| At 300 K | Value | Error bar | The bar covers |
| --- | --- | --- | --- |
| Volume expansion, first order (10⁻⁶/K) | 65.4 | ±0.4 | the two theories |
| Volume expansion, quasi-harmonic over volume (10⁻⁶/K) | 65.0 | ±0.6 | the two theories; the fit's range |
| Grüneisen parameter, αBV/Cv | 0.89 | ±0.01 | the two theories |
| Cp (J/(K mol of atoms)) | 24.05 | ±0.01 | the expansion's bar |
| Vibrational entropy (J/(K mol of atoms)) | 40.23 | not calculated | nothing |
| Static bulk modulus (GPa) | 21.1 | not calculated | nothing |
| Bulk modulus, quasi-harmonic over volume (GPa) | 18.5 | ±0.1 | the fit's range |
| Cp (J/(g K)) | 0.288 | ±0.001 | the expansion's bar |
| Debye temperature of the hot limit, from the mean square frequency (K) | 337 | not calculated | nothing |

The linear expansion of S13 at 300 K, to first order and in 10⁻⁶/K, is:

| Run | Along a | Along b | Along c | Least principal value | Middle | Greatest |
| --- | --- | --- | --- | --- | --- | --- |
| Main | 20.0 | 43.0 | 28.8 | −16.7 | 16.6 | 65.5 |

As a test, six supercells were drawn from the harmonic phonons' own distribution of displacements, with zero-point motion. This is the rms force that the harmonic constants miss in them, as a share of the whole, at the first of 100, 300 and 600 K where it passes 40%. A large share need not shift an element's mean frequency much.

| T (K) | All atoms of S13 | Cl | Pt | Pb |
| --- | --- | --- | --- | --- |
| 300 | 34% | 34% | 18% | 52% |
| 600 | 43% | 43% | 23% | 60% |

No bar covers anharmonicity beyond the quasi-harmonic level or the functional's error. A repeat of S13 in a supercell of 112 atoms had 0.65% of its interpolated modes imaginary beyond 0.3i THz, so it gives no value, and the results are sensitive to those settings. With the force constants interpolated between the supercell's own wave vectors, S13 has imaginary modes down to 0.28i THz, which are left out of any sum that meets them. At q = (1/8, −3/8, 1/4) in the conventional cell's reciprocal axes, interpolation gives 0.28i THz, and a supercell that holds that wave vector gives 0.46 THz. So that mode is an artefact of the interpolation. In S13 43% of the rms force at 600 K isn't harmonic, so its values at that temperature and above are rough. For Pb in S13 52% of the rms force isn't harmonic at 300 K, so that element's motion is rough from there. No separate long-range electric term is added to the phonons, so the splitting of longitudinal from transverse optical modes is missing at Γ and rough near it. Values above room temperature assume that the phase survives.



## Thermal conductivity of the lattice of polymorph S13

The phonons here are calculated in the learned interatomic potential that was used for the structure search.

Phonons carry heat in two ways. Each mode travels as a particle until it is scattered, which gives κ = Σ c·v·v·τ/V from its heat capacity c, group velocity v and lifetime τ. Where branches lie closer together than their widths, heat also passes between them like a wave. That second part, the coherence, comes from the terms of the Green–Kubo formula that join two different branches at one wave vector, each weighted by a Lorentzian of their difference in frequency with the sum of their widths. It is negligible in simple crystals, but its share grows with temperature, and it can dominate in large or soft cells. Both need the modes' widths, and so the cubic part of the energy.

### Polymorph S13

The structure (28 atoms in the primitive cell) is at rest in the potential, and its harmonic constants come from a supercell of 252 atoms.

#### How anharmonic it is

Six supercells were drawn at each temperature from the harmonic phonons' own distribution of displacements, with zero-point motion and without modes under 0.3 THz. The measure is the rms of the force that the harmonic constants miss, over the rms of the whole force. Perturbation theory is taken here to be rough where that passes 0.4.

| T (K) | All atoms | Cl | Pt | Pb |
| --- | --- | --- | --- | --- |
| 100 | 0.189 | 0.182 | 0.141 | 0.315 |
| 300 | 0.344 | 0.339 | 0.184 | 0.524 |
| 600 | 0.430 | 0.430 | 0.232 | 0.598 |

#### Third-order force constants

Each atom of the primitive cell was moved by ±0.03 Å along each axis, together with each atom within 6.38 Å of it, in a supercell of 112 atoms. That took 44,568 supercells. From the force F on a third atom, Φ = −[F(+,+) − F(+,−) − F(−,+) + F(−,−)]/(4h²), where h is the step. The constants were kept for the 27,862 ordered sets of three atoms, the first in the primitive cell, that all lie within that range of one another. They should not depend on the order of the three, and averaging over the orders changed them by 1.06%. They should also sum to zero over any one atom, since moving the whole crystal costs nothing. The cut-off breaks that rule slightly, and restoring it changed them by 1.21%.

#### Widths

A mode decays into two others, or merges with one, at a rate given by the golden rule, and its width is that rate over 2π. The sum runs over a mesh of 180 wave vectors, of which 92 are distinct, with tetrahedra for the conservation of energy. Natural isotopes add a width that doesn't depend on temperature. Widths here are full widths in THz, and a lifetime is τ = 1/(2π × width). These are the optical modes at Γ. The rule fails for a mode that is wider than its frequency, and overstates the isotopes' width in a flat branch. No separate long-range electric term is added to the phonons, so the splitting of longitudinal from transverse optical modes is missing at Γ and rough near it.

| Mode | THz | Width at 100 K | 300 K | 600 K | From isotopes | Lifetime at 300 K (ps) |
| --- | --- | --- | --- | --- | --- | --- |
| 4 | 0.68 | 0.0679 | 0.2093 | 0.4199 | 0.0000 | 0.760 |
| 5 | 0.81 | 0.0729 | 0.2258 | 0.4533 | 0.0000 | 0.705 |
| 6 | 0.82 | 0.0989 | 0.3047 | 0.6113 | 0.0000 | 0.522 |
| 7 | 0.95 | 0.1658 | 0.5073 | overdamped | 0.0000 | 0.314 |
| 8 | 0.96 | 0.0438 | 0.1383 | 0.2781 | 0.0000 | 1.15 |
| 9 | 1.11 | 0.0663 | 0.2056 | 0.4127 | 0.0000 | 0.774 |
| 10 | 1.12 | 0.0429 | 0.1348 | 0.2710 | 0.0000 | 1.18 |
| 11 | 1.25 | 0.1133 | 0.3494 | 0.7012 | 0.0000 | 0.455 |
| 12 | 1.27 | 0.0501 | 0.1577 | 0.3173 | 0.0001 | 1.01 |
| 13 | 1.33 | 0.0541 | 0.1666 | 0.3342 | 0.0001 | 0.955 |
| 14 | 1.34 | 0.0720 | 0.2208 | 0.4427 | 0.0001 | 0.721 |
| 15 | 1.50 | 0.1041 | 0.3215 | 0.6451 | 0.0002 | 0.495 |
| 16 | 1.51 | 0.1071 | 0.3270 | 0.6553 | 0.0001 | 0.487 |
| 17 | 1.56 | 0.1329 | 0.4089 | 0.8202 | 0.0001 | 0.389 |
| 18 | 1.59 | 0.0831 | 0.2547 | 0.5106 | 0.0002 | 0.625 |
| 19 | 1.77 | 0.0610 | 0.1914 | 0.3848 | 0.0002 | 0.831 |
| 20 | 1.80 | 0.0750 | 0.2311 | 0.4635 | 0.0001 | 0.689 |
| 21 | 1.90 | 0.1073 | 0.3275 | 0.6565 | 0.0002 | 0.486 |
| 22 | 2.08 | 0.0908 | 0.2796 | 0.5610 | 0.0001 | 0.569 |
| 23 | 2.10 | 0.0903 | 0.2824 | 0.5676 | 0.0001 | 0.563 |
| 24 | 2.18 | 0.0676 | 0.2094 | 0.4204 | 0.0020 | 0.753 |
| 25 | 2.30 | 0.0795 | 0.2459 | 0.4936 | 0.0020 | 0.642 |
| 26 | 2.50 | 0.1425 | 0.4449 | 0.8938 | 0.0009 | 0.357 |
| 27 | 2.56 | 0.1554 | 0.4752 | 0.9526 | 0.0017 | 0.334 |
| 28 | 2.70 | 0.1807 | 0.5587 | 1.1212 | 0.0020 | 0.284 |
| 29 | 2.77 | 0.0982 | 0.3055 | 0.6136 | 0.0008 | 0.520 |
| 30 | 2.82 | 0.1011 | 0.3170 | 0.6373 | 0.0016 | 0.499 |
| 31 | 2.86 | 0.1376 | 0.4329 | 0.8706 | 0.0014 | 0.366 |
| 32 | 3.00 | 0.0831 | 0.2591 | 0.5207 | 0.0051 | 0.602 |
| 33 | 3.01 | 0.1763 | 0.5376 | 1.0774 | 0.0064 | 0.293 |
| 34 | 3.04 | 0.0954 | 0.2982 | 0.5993 | 0.0031 | 0.528 |
| 35 | 3.12 | 0.2012 | 0.6245 | 1.2543 | 0.0041 | 0.253 |
| 36 | 3.29 | 0.1946 | 0.6085 | 1.2226 | 0.0020 | 0.261 |
| 37 | 3.60 | 0.1734 | 0.5454 | 1.0970 | 0.0038 | 0.290 |
| 38 | 3.82 | 0.1449 | 0.4475 | 0.8983 | 0.0034 | 0.353 |
| 39 | 3.82 | 0.1745 | 0.5412 | 1.0869 | 0.0096 | 0.289 |
| 40 | 3.94 | 0.2330 | 0.7025 | 1.4062 | 0.0246 | 0.219 |
| 41 | 4.01 | 0.1871 | 0.5635 | 1.1280 | 0.0172 | 0.274 |
| 42 | 4.25 | 0.1792 | 0.5514 | 1.1063 | 0.0020 | 0.288 |
| 43 | 4.39 | 0.1458 | 0.4435 | 0.8888 | 0.0179 | 0.345 |
| 44 | 4.42 | 0.2829 | 0.8458 | 1.6917 | 0.0245 | 0.183 |
| 45 | 4.46 | 0.0861 | 0.2612 | 0.5234 | 0.0133 | 0.580 |
| 46 | 4.59 | 0.1076 | 0.3308 | 0.6637 | 0.0108 | 0.466 |
| 47 | 4.67 | 0.1356 | 0.4105 | 0.8224 | 0.0091 | 0.379 |
| 48 | 4.82 | 0.1077 | 0.3264 | 0.6541 | 0.0078 | 0.476 |
| 49 | 4.82 | 0.1084 | 0.3288 | 0.6590 | 0.0072 | 0.474 |
| 50 | 4.94 | 0.0907 | 0.2712 | 0.5428 | 0.0199 | 0.547 |
| 51 | 4.96 | 0.1173 | 0.3479 | 0.6956 | 0.0078 | 0.447 |
| 52 | 5.19 | 0.0757 | 0.2290 | 0.4588 | 0.0266 | 0.623 |
| 53 | 5.24 | 0.1167 | 0.3465 | 0.6928 | 0.0073 | 0.450 |
| 54 | 5.26 | 0.1365 | 0.4064 | 0.8127 | 0.0123 | 0.380 |
| 55 | 5.31 | 0.1357 | 0.4008 | 0.8009 | 0.0129 | 0.385 |
| 56 | 5.51 | 0.2025 | 0.5953 | 1.1888 | 0.0367 | 0.252 |
| 57 | 5.55 | 0.1780 | 0.5215 | 1.0410 | 0.0119 | 0.298 |
| 58 | 5.57 | 0.1398 | 0.4087 | 0.8158 | 0.0269 | 0.365 |
| 59 | 5.68 | 0.1249 | 0.3791 | 0.7598 | 0.0065 | 0.413 |
| 60 | 5.70 | 0.1421 | 0.4135 | 0.8249 | 0.0128 | 0.373 |
| 61 | 5.72 | 0.1318 | 0.3806 | 0.7586 | 0.0092 | 0.408 |
| 62 | 5.93 | 0.1157 | 0.3320 | 0.6615 | 0.0282 | 0.442 |
| 63 | 5.93 | 0.1056 | 0.3086 | 0.6159 | 0.0201 | 0.484 |
| 64 | 6.03 | 0.1321 | 0.3878 | 0.7745 | 0.0090 | 0.401 |
| 65 | 6.07 | 0.1104 | 0.3217 | 0.6419 | 0.0270 | 0.456 |
| 66 | 6.17 | 0.1776 | 0.5113 | 1.0188 | 0.0143 | 0.303 |
| 67 | 6.56 | 0.1636 | 0.4649 | 0.9248 | 0.0138 | 0.332 |
| 68 | 6.74 | 0.2048 | 0.5643 | 1.1187 | 0.0128 | 0.276 |
| 69 | 6.84 | 0.1940 | 0.5329 | 1.0560 | 0.0261 | 0.285 |
| 70 | 6.90 | 0.2087 | 0.5673 | 1.1229 | 0.0308 | 0.266 |
| 71 | 7.38 | 0.1623 | 0.4369 | 0.8642 | 0.0651 | 0.317 |
| 72 | 7.39 | 0.2748 | 0.7188 | 1.4167 | 0.0813 | 0.199 |
| 73 | 9.66 | 0.0274 | 0.0754 | 0.1495 | the rule fails | none |
| 74 | 9.70 | 0.0232 | 0.0620 | 0.1225 | 0.3425 | 0.393 |
| 75 | 9.91 | 0.0662 | 0.1947 | 0.3889 | 0.2699 | 0.343 |
| 76 | 10.00 | 0.0454 | 0.1280 | 0.2545 | 0.3557 | 0.329 |
| 77 | 10.27 | 0.0570 | 0.1591 | 0.3157 | 0.1777 | 0.473 |
| 78 | 10.29 | 0.0430 | 0.1236 | 0.2461 | 0.1553 | 0.571 |
| 79 | 10.36 | 0.0391 | 0.1107 | 0.2202 | 0.1317 | 0.656 |
| 80 | 10.42 | 0.0294 | 0.0826 | 0.1641 | 0.5314 | 0.259 |
| 81 | 10.50 | 0.0601 | 0.1677 | 0.3327 | 0.0227 | 0.836 |
| 82 | 10.52 | 0.0450 | 0.1205 | 0.2379 | 0.0906 | 0.754 |
| 83 | 10.68 | 0.0152 | 0.0388 | 0.0762 | the rule fails | none |
| 84 | 10.72 | 0.0247 | 0.0649 | 0.1278 | the rule fails | none |

Over the whole mesh at 300 K, with the branches numbered by frequency and the means weighted by heat capacity:

| Branch | Mean THz | Heat capacity (kJ/(m³ K)) | Mean speed (km/s) | Mean width (THz) | Particle conductivity (mW/(m K)) |
| --- | --- | --- | --- | --- | --- |
| 1 | 0.34 | 17.5 | 1.164 | 0.1908 | 17.9 |
| 2 | 0.52 | 19.4 | 0.842 | 0.1661 | 12.5 |
| 3 | 0.63 | 19.4 | 0.770 | 0.1599 | 8.5 |
| 4 | 0.73 | 19.5 | 0.588 | 0.1472 | 4.1 |
| 5 | 0.80 | 19.5 | 0.538 | 0.1669 | 2.6 |
| 6 | 0.89 | 19.5 | 0.447 | 0.1766 | 2.3 |
| 7 | 0.95 | 19.5 | 0.360 | 0.1936 | 1.2 |
| 8 | 1.00 | 19.5 | 0.359 | 0.2340 | 0.9 |
| 9 | 1.06 | 19.5 | 0.443 | 0.2060 | 1.4 |
| 10 | 1.15 | 19.5 | 0.467 | 0.2325 | 1.4 |
| 11 | 1.23 | 19.5 | 0.440 | 0.2443 | 1.2 |
| 12 | 1.30 | 19.5 | 0.405 | 0.2371 | 1.0 |
| 13 | 1.38 | 19.4 | 0.391 | 0.2555 | 0.8 |
| 14 | 1.43 | 19.4 | 0.392 | 0.2567 | 0.8 |
| 15 | 1.49 | 19.4 | 0.342 | 0.2491 | 0.7 |
| 16 | 1.58 | 19.4 | 0.367 | 0.2623 | 0.7 |
| 17 | 1.64 | 19.4 | 0.357 | 0.2789 | 0.6 |
| 18 | 1.71 | 19.4 | 0.335 | 0.2527 | 0.6 |
| 19 | 1.78 | 19.4 | 0.345 | 0.2424 | 0.6 |
| 20 | 1.87 | 19.4 | 0.335 | 0.2497 | 0.6 |
| 21 | 1.96 | 19.4 | 0.248 | 0.2617 | 0.3 |
| 22 | 2.02 | 19.4 | 0.266 | 0.2655 | 0.3 |
| 23 | 2.19 | 19.3 | 0.361 | 0.2839 | 0.6 |
| 24 | 2.29 | 19.3 | 0.293 | 0.2724 | 0.4 |
| 25 | 2.37 | 19.3 | 0.315 | 0.2927 | 0.4 |
| 26 | 2.47 | 19.3 | 0.300 | 0.3402 | 0.3 |
| 27 | 2.55 | 19.3 | 0.362 | 0.3799 | 0.4 |
| 28 | 2.63 | 19.2 | 0.327 | 0.3810 | 0.3 |
| 29 | 2.72 | 19.2 | 0.291 | 0.3639 | 0.3 |
| 30 | 2.79 | 19.2 | 0.256 | 0.3885 | 0.2 |
| 31 | 2.86 | 19.2 | 0.306 | 0.4299 | 0.3 |
| 32 | 2.94 | 19.2 | 0.326 | 0.4666 | 0.3 |
| 33 | 3.00 | 19.2 | 0.283 | 0.4325 | 0.2 |
| 34 | 3.09 | 19.1 | 0.292 | 0.4295 | 0.3 |
| 35 | 3.15 | 19.1 | 0.310 | 0.5536 | 0.2 |
| 36 | 3.36 | 19.1 | 0.420 | 0.6122 | 0.3 |
| 37 | 3.67 | 19.0 | 0.293 | 0.5660 | 0.2 |
| 38 | 3.81 | 18.9 | 0.349 | 0.5638 | 0.3 |
| 39 | 3.92 | 18.9 | 0.331 | 0.6409 | 0.3 |
| 40 | 4.03 | 18.9 | 0.444 | 0.7112 | 0.6 |
| 41 | 4.18 | 18.8 | 0.433 | 0.6959 | 0.4 |
| 42 | 4.34 | 18.8 | 0.342 | 0.5538 | 0.3 |
| 43 | 4.42 | 18.7 | 0.286 | 0.5150 | 0.2 |
| 44 | 4.47 | 18.7 | 0.346 | 0.5010 | 0.3 |
| 45 | 4.54 | 18.7 | 0.243 | 0.4559 | 0.2 |
| 46 | 4.61 | 18.7 | 0.309 | 0.3933 | 0.3 |
| 47 | 4.71 | 18.6 | 0.357 | 0.4452 | 0.3 |
| 48 | 4.79 | 18.6 | 0.319 | 0.3810 | 0.3 |
| 49 | 4.87 | 18.6 | 0.256 | 0.3500 | 0.2 |
| 50 | 4.93 | 18.5 | 0.214 | 0.3589 | 0.2 |
| 51 | 5.00 | 18.5 | 0.204 | 0.3980 | 0.1 |
| 52 | 5.18 | 18.4 | 0.236 | 0.3063 | 0.2 |
| 53 | 5.26 | 18.4 | 0.258 | 0.3636 | 0.2 |
| 54 | 5.33 | 18.4 | 0.270 | 0.4123 | 0.2 |
| 55 | 5.39 | 18.4 | 0.297 | 0.4221 | 0.3 |
| 56 | 5.49 | 18.3 | 0.234 | 0.3967 | 0.2 |
| 57 | 5.53 | 18.3 | 0.260 | 0.4169 | 0.2 |
| 58 | 5.58 | 18.3 | 0.210 | 0.4364 | 0.1 |
| 59 | 5.63 | 18.3 | 0.272 | 0.4683 | 0.2 |
| 60 | 5.70 | 18.2 | 0.300 | 0.4607 | 0.2 |
| 61 | 5.80 | 18.2 | 0.303 | 0.4671 | 0.2 |
| 62 | 5.93 | 18.1 | 0.265 | 0.4127 | 0.2 |
| 63 | 5.99 | 18.1 | 0.237 | 0.3645 | 0.2 |
| 64 | 6.07 | 18.1 | 0.243 | 0.3913 | 0.2 |
| 65 | 6.13 | 18.0 | 0.288 | 0.4266 | 0.2 |
| 66 | 6.23 | 18.0 | 0.402 | 0.5051 | 0.4 |
| 67 | 6.50 | 17.9 | 0.414 | 0.5402 | 0.3 |
| 68 | 6.75 | 17.7 | 0.360 | 0.5300 | 0.3 |
| 69 | 6.88 | 17.7 | 0.339 | 0.5830 | 0.2 |
| 70 | 7.01 | 17.6 | 0.502 | 0.5537 | 0.5 |
| 71 | 7.38 | 17.4 | 0.378 | 0.6617 | 0.3 |
| 72 | 7.54 | 17.3 | 0.430 | 0.6562 | 0.3 |
| 73 | 9.66 | 16.1 | 0.043 | the rule fails | 0.0 |
| 74 | 9.72 | 16.0 | 0.078 | 0.5519 | 0.0 |
| 75 | 9.92 | 15.9 | 0.086 | 0.4739 | 0.0 |
| 76 | 10.01 | 15.8 | 0.075 | 0.6396 | 0.0 |
| 77 | 10.25 | 15.7 | 0.151 | 0.2981 | 0.1 |
| 78 | 10.29 | 15.7 | 0.172 | 0.2530 | 0.1 |
| 79 | 10.37 | 15.6 | 0.063 | 0.4388 | 0.0 |
| 80 | 10.42 | 15.6 | 0.097 | 0.4210 | 0.0 |
| 81 | 10.55 | 15.5 | 0.223 | 0.2399 | 0.2 |
| 82 | 10.60 | 15.4 | 0.257 | 0.2484 | 0.3 |
| 83 | 10.71 | 15.4 | 0.094 | the rule fails | 0.0 |
| 84 | 10.74 | 15.4 | 0.093 | the rule fails | 0.0 |

The heat capacity comes to 1.54 MJ/(m³ K), and the last column to 0.0757 W/(m K). The mean mode moves at 0.33 km/s and has a width of 0.40 THz, against a mean spacing between branches of 10.77/84 = 0.13 THz. Weighted by the particle conductivity, the median speed is 0.98 km/s, the median lifetime 1.2 ps and the median mean free path 1.2 nm.

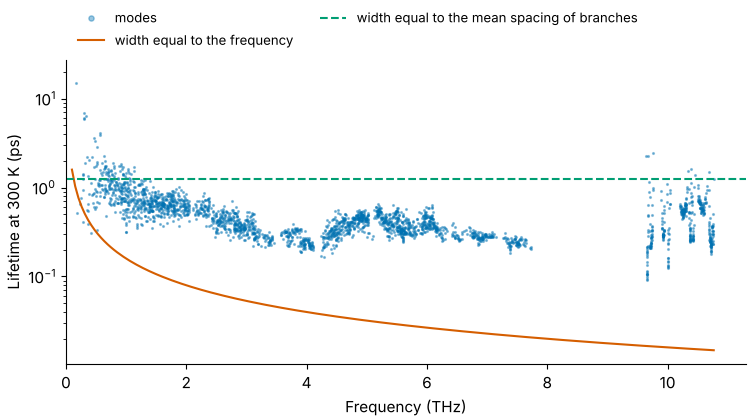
The lifetimes at 300 K of 2,500 modes of S13, picked at random from the mesh's distinct wave vectors. Modes below the dashed line overlap their neighbours, as do some above it where branches crowd. Below the solid line a mode would hardly oscillate, and 5 of those drawn lie there. The short lifetimes in flat branches from 9.7 THz up are probably artefacts of the rule for isotopes, which fails there.

#### The conductivity

Conductivities are in W/(m K). x, y and z are the Cartesian axes in which the conventional cell's unit vectors are a = (1.000, 0.000, 0.000), b = (−0.198, 0.980, 0.001), c = (−0.338, −0.395, 0.854).

| T (K) | xx | yy | zz | yz | xz | xy | Mean as particles | Mean between branches | Mean in total | Width ÷ frequency, capped at 100%, mean by heat capacity |
| --- | --- | --- | --- | --- | --- | --- | --- | --- | --- | --- |
| 50 | 0.549 | 0.404 | 0.564 | 0.037 | 0.025 | 0.043 | 0.418 | 0.088 | 0.506 | 2.7% |
| 100 | 0.427 | 0.313 | 0.390 | −0.002 | 0.015 | 0.017 | 0.217 | 0.160 | 0.377 | 4.7% |
| 150 | 0.397 | 0.293 | 0.347 | −0.014 | 0.013 | 0.011 | 0.148 | 0.198 | 0.346 | 6.6% |
| 200 | 0.384 | 0.285 | 0.328 | −0.020 | 0.012 | 0.008 | 0.112 | 0.220 | 0.333 | 8.4% |
| 300 | 0.374 | 0.281 | 0.313 | −0.025 | 0.011 | 0.006 | 0.076 | 0.247 | 0.322 | 12.1% |
| 400 | 0.370 | 0.281 | 0.308 | −0.027 | 0.011 | 0.006 | 0.057 | 0.263 | 0.320 | 15.8% |
| 500 | 0.368 | 0.283 | 0.308 | −0.028 | 0.011 | 0.006 | 0.046 | 0.274 | 0.320 | 19.6% |
| 600 | 0.366 | 0.286 | 0.309 | −0.028 | 0.011 | 0.006 | 0.038 | 0.282 | 0.320 | 23.3% |
| 750 | 0.365 | 0.291 | 0.312 | −0.027 | 0.011 | 0.006 | 0.031 | 0.292 | 0.322 | 28.7% |
| 900 | 0.363 | 0.294 | 0.316 | −0.027 | 0.012 | 0.006 | 0.026 | 0.299 | 0.324 | 34.1% |

At 300 K the principal values are 0.266, 0.326 and 0.376, and the terms between branches give 77% of the mean. From 300 to 600 K the mean goes as T to the power −0.01, where particles with a classical heat capacity would give −1. The value at 50 K hangs on few modes, and is the least sure.

With the heat capacity C, the mean conductivity gives the diffusivity κ/C, which sets how fast a change of temperature spreads, and the effusivity √(κC), which sets how much heat a surface takes up.

| T (K) | κ (W/(m K)) | C (MJ/(m³ K)) | Diffusivity (mm²/s) | Effusivity (W √s/(m² K)) |
| --- | --- | --- | --- | --- |
| 100 | 0.377 | 1.11 | 0.340 | 650 |
| 300 | 0.322 | 1.54 | 0.209 | 710 |
| 600 | 0.320 | 1.61 | 0.199 | 720 |

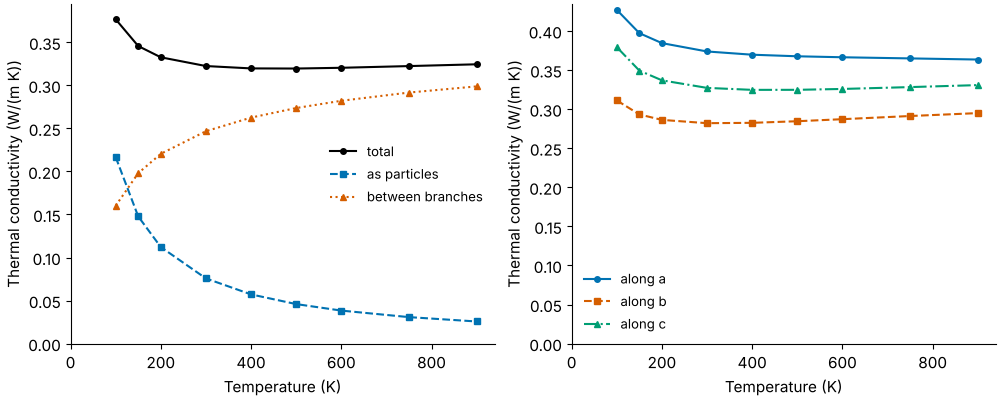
The lattice's thermal conductivity of S13, from the first run (on a mesh, with Lorentzian lines), as the mean over directions with its two parts (left), and in total along the conventional cell's axes (right).

#### Which phonons carry it

| Frequency (THz) | Particle conductivity at 300 K (mW/(m K)) |
| --- | --- |
| 0.00 to 0.54 | 31.1 |
| 0.54 to 1.08 | 20.0 |
| 1.08 to 1.62 | 6.9 |
| 1.62 to 2.15 | 3.1 |
| 2.15 to 2.69 | 2.4 |
| 2.69 to 3.23 | 1.8 |
| 3.23 to 3.77 | 0.6 |
| 3.77 to 4.31 | 1.6 |
| 4.31 to 4.85 | 1.8 |
| 4.85 to 5.38 | 1.2 |
| 5.38 to 5.92 | 1.4 |
| 5.92 to 6.46 | 1.2 |
| 6.46 to 7.00 | 1.0 |
| 7.00 to 7.54 | 0.7 |
| 7.54 to 8.08 | 0.2 |
| 8.08 to 8.61 | 0.0 |
| 8.61 to 9.15 | 0.0 |
| 9.15 to 9.69 | 0.0 |
| 9.69 to 10.23 | 0.1 |
| 10.23 to 10.77 | 0.7 |

| Mean free path up to (nm) | Share of the particle conductivity |
| --- | --- |
| 0.060 | 0.6% |
| 0.12 | 5.0% |
| 0.24 | 19.1% |
| 0.48 | 32.8% |
| 0.96 | 45.9% |
| 1.9 | 58.6% |
| 3.9 | 70.5% |
| 7.7 | 85.2% |
| 15 | 96.4% |

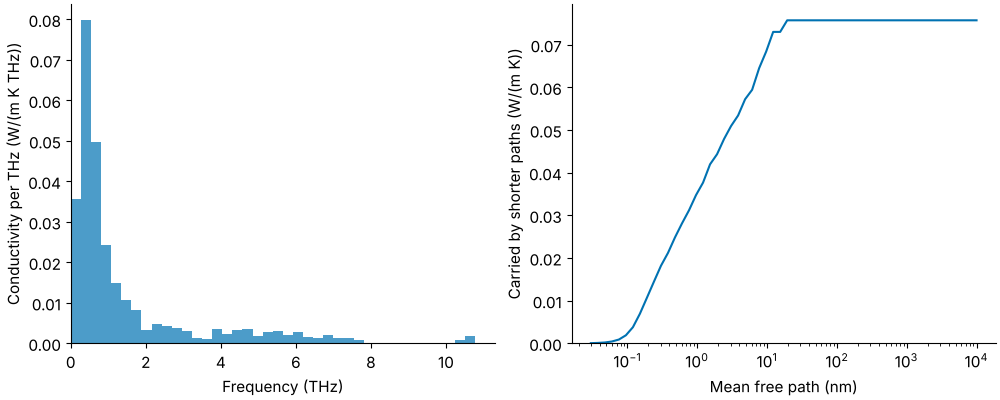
Which phonons of S13 carry the particle part of the conductivity at 300 K, by frequency (left) and accumulated over mean free path (right). Half of it comes from under 0.6 THz, and half from paths shorter than 1.2 nm.

Walls a distance L apart add a rate of about v/L to each mode. This is the mean conductivity with them, taking the terms between branches as unchanged, beside that of an isotopically pure crystal.

| T (K) | Large crystal | L = 10 nm | L = 30 nm | L = 100 nm | L = 1,000 nm | No isotopes |
| --- | --- | --- | --- | --- | --- | --- |
| 100 | 0.377 | 0.297 | 0.332 | 0.358 | 0.375 | 0.379 |
| 300 | 0.322 | 0.308 | 0.316 | 0.320 | 0.322 | 0.324 |
| 600 | 0.320 | 0.316 | 0.319 | 0.320 | 0.320 | 0.321 |

#### Convergence

At 300 K, as means over directions in W/(m K):

| Run | Wave vectors | Range of the constants (Å) | As particles | Between branches | Total |
| --- | --- | --- | --- | --- | --- |
| Main | 180 | 6.38 | 0.076 | 0.247 | 0.322 |
| Coarser mesh | 80 | 6.38 | 0.075 | 0.251 | 0.326 |
| Coarser mesh and shorter range | 80 | 5.23 | 0.054 | 0.251 | 0.305 |

The runs' differences give an error bar on the mean at 300 K. Where the finer mesh gives more, what a mesh misses is taken to go as its spacing.

| Source | Arithmetic | Change (W/(m K)) |
| --- | --- | --- |
| Mesh | 0.326 − 0.322 | 0.004 |
| Range of the constants | 0.305 − 0.326 | −0.021 |

The root of the sum of their squares is 0.021 W/(m K).

A finite mesh misses the longest sound waves, and relaxation times treat collisions that keep the crystal momentum as if they resisted the flow. Both tend to make the value too low, and leaving out four-phonon scattering and defects makes it too high.

### The polymorph's values

At 300 K the mean is 0.322 ± 0.021 W/(m K). That bar is the mean's alone, and covers the mesh and the range of the third-order constants, but those constants weren't tested against DFT for S13. It doesn't cover the harmonic supercell's size, four-phonon scattering, the shift of frequencies with temperature or defects, which may matter more.

At 300 K S13 conducts 0.374, 0.282 and 0.327 W/(m K) along its conventional axes a, b and c. Half of its particle part comes from mean free paths under 1.2 nm, and grains of 30 nm would bring the mean down to 0.316 W/(m K).

The formula for the coherence counts beating within one layer, chain or molecular unit as flow, even where no force joins that unit to the next. So it can overstate the conductivity across weak bonds, and with it the mean, which the bar doesn't cover. In S13 the modes' widths at 300 K average 12% of their frequencies, counting none as over 100%, and modes wider than their frequency hold 0.3% of the heat capacity. The theory takes the widths to be small, so the value is far rougher than its bar. With the force constants interpolated between the supercell's own wave vectors, S13 has imaginary modes down to 0.28i THz, which are left out of any sum that meets them. At q = (1/8, −3/8, 1/4) in the conventional cell's reciprocal axes, interpolation gives 0.28i THz, and a supercell that holds that wave vector gives 0.46 THz. So that mode is an artefact of the interpolation. In S13 43% of the rms force at 600 K isn't harmonic, so its values at that temperature and above are rough. For Pb in S13 52% of the rms force isn't harmonic at 300 K, so that element's motion is rough from there. No separate long-range electric term is added to the phonons, so the splitting of longitudinal from transverse optical modes is missing at Γ and rough near it. The values are for a perfect crystal, and assume that the phase survives at each temperature.





Further known sources of error: the mesh of k-points or wave vectors.

## Inelastic neutron scattering of polymorph S13

The phonons here are calculated in the learned interatomic potential that was used for the structure search.

A neutron that creates a phonon loses that phonon's energy, so the scattering at each momentum transfer Q maps the spectrum. For one mode of angular frequency ω and eigenvector e, the strength is |Σ b·exp(−Q·U·Q/2)·(Q·e)/√m|²·(n + 1)·ħ/(2ω). Σ runs over the primitive cell's N atoms, b is the natural element's coherent scattering length in pymatgen's table, U the atom's mean square displacement, m its mass and n the mode's occupation. The dynamical matrix is taken at Q with the atoms' positions in its phases, so e already holds the phase factor through which the atoms interfere. S(Q, E) is the sum of the strengths in an energy bin, averaged over the directions of Q, and divided by N and by the bin's width. Modes under 0.1 THz are left out.

### Polymorph S13

The phonons are the learned potential's, from a supercell of 252 atoms. In each of 40 shells of Q, 0.25 1/Å thick, 100 vectors were drawn at random. The table gives S(Q, E) in thousandths of fm² per meV and atom, averaged over ranges of Q in 1/Å. Empty rows are skipped. Below the optical modes the scattering comes from few of the vectors, and is the least sure. Warming fills the low modes, but its thermal factor also weakens every one-phonon line, so the warm spectrum can lie under the cold one at high energies.

| Energy (meV) | 20 K, Q 0 to 2 | 20 K, Q 2 to 4 | 20 K, Q 4 to 6 | 20 K, Q 6 to 8 | 20 K, Q 8 to 10 | 300 K, Q 2 to 10 |
| --- | --- | --- | --- | --- | --- | --- |
| 0.0 to 1.2 | 7.2 | 190.5 | 563.0 | 956.1 | 1029.9 | 2286.8 |
| 1.2 to 2.3 | 13.2 | 218.9 | 597.8 | 948.2 | 1596.1 | 2067.0 |
| 2.3 to 3.5 | 14.0 | 232.8 | 567.5 | 993.4 | 1451.6 | 1615.6 |
| 3.5 to 4.6 | 14.8 | 201.8 | 488.9 | 851.3 | 1270.1 | 1135.1 |
| 4.6 to 5.8 | 13.0 | 145.7 | 353.5 | 596.4 | 911.7 | 686.7 |
| 5.8 to 6.9 | 14.6 | 150.5 | 367.2 | 649.0 | 960.0 | 633.7 |
| 6.9 to 8.1 | 12.6 | 114.0 | 283.9 | 476.4 | 696.1 | 418.7 |
| 8.1 to 9.3 | 8.1 | 76.1 | 203.2 | 330.6 | 459.4 | 253.2 |
| 9.3 to 10.4 | 12.8 | 109.1 | 258.7 | 455.3 | 641.2 | 307.2 |
| 10.4 to 11.6 | 14.0 | 108.3 | 275.2 | 482.9 | 722.8 | 305.0 |
| 11.6 to 12.7 | 15.6 | 130.6 | 333.8 | 548.1 | 763.0 | 317.9 |
| 12.7 to 13.9 | 9.1 | 72.2 | 166.4 | 319.0 | 466.5 | 167.2 |
| 13.9 to 15.1 | 2.8 | 18.7 | 56.3 | 95.9 | 121.1 | 46.3 |
| 15.1 to 16.2 | 9.3 | 66.9 | 155.3 | 289.1 | 370.6 | 136.5 |
| 16.2 to 17.4 | 9.0 | 53.4 | 147.5 | 257.5 | 340.0 | 112.3 |
| 17.4 to 18.5 | 12.3 | 79.6 | 196.3 | 328.1 | 489.8 | 156.4 |
| 18.5 to 19.7 | 13.4 | 94.5 | 221.7 | 387.5 | 558.3 | 172.4 |
| 19.7 to 20.8 | 14.3 | 90.8 | 229.3 | 392.1 | 577.5 | 164.6 |
| 20.8 to 22.0 | 8.6 | 53.3 | 138.3 | 223.4 | 320.0 | 99.8 |
| 22.0 to 23.2 | 16.0 | 99.5 | 235.5 | 432.4 | 609.7 | 181.5 |
| 23.2 to 24.3 | 10.2 | 60.2 | 155.1 | 266.8 | 363.7 | 110.5 |
| 24.3 to 25.5 | 11.0 | 69.2 | 174.8 | 310.3 | 445.7 | 124.2 |
| 25.5 to 26.6 | 4.0 | 23.6 | 53.1 | 99.6 | 141.5 | 38.8 |
| 26.6 to 27.8 | 3.9 | 16.0 | 41.5 | 71.0 | 112.1 | 27.7 |
| 27.8 to 29.0 | 6.8 | 36.5 | 96.4 | 164.6 | 236.1 | 60.7 |
| 29.0 to 30.1 | 1.7 | 9.6 | 21.7 | 39.6 | 52.9 | 13.9 |
| 30.1 to 31.3 | 4.6 | 25.4 | 62.0 | 112.9 | 164.8 | 35.7 |
| 31.3 to 32.4 | 0.7 | 4.2 | 9.8 | 17.0 | 31.7 | 5.6 |
| 39.4 to 40.5 | 3.2 | 23.9 | 63.0 | 106.6 | 149.3 | 40.7 |
| 40.5 to 41.7 | 2.6 | 23.4 | 58.9 | 110.3 | 156.4 | 38.1 |
| 41.7 to 42.8 | 3.7 | 17.5 | 55.6 | 98.0 | 141.0 | 33.4 |
| 42.8 to 44.0 | 7.0 | 33.0 | 95.0 | 167.5 | 225.8 | 57.3 |
| 44.0 to 45.2 | 4.7 | 21.3 | 56.1 | 96.3 | 137.6 | 30.8 |

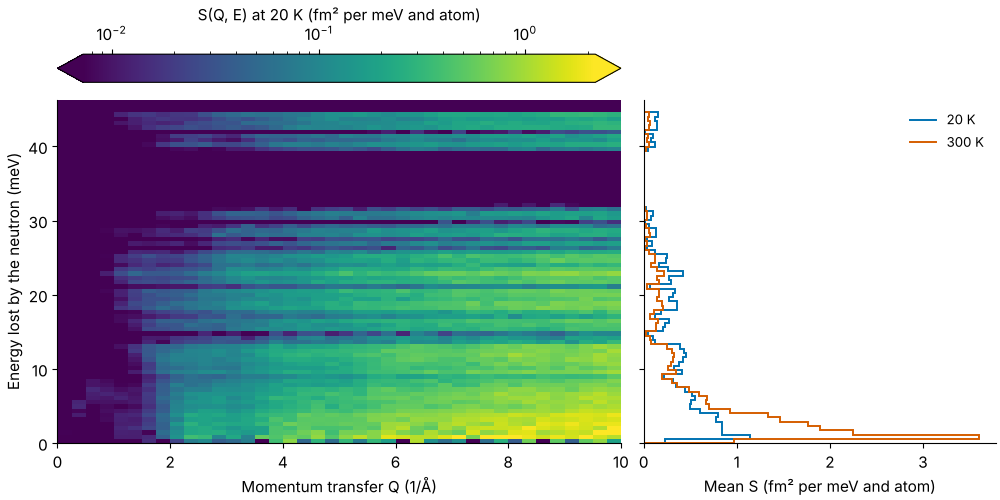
The coherent one-phonon scattering by a powder of S13 at 20 K (left, on a logarithmic scale), and its mean over Q from 2 to 10 1/Å at two temperatures (right). The speckle comes from sampling 100 vectors in each shell of Q.

These are the peaks of the mean spectrum at 20 K. A peak is a bin, 0.58 meV wide, that stands over three combined standard errors above the dip between it and any higher one. The search starts after the first bin that lies wholly above 0.1 THz, and at most the ten highest are listed. The spectrum is highest at 0.9 meV, with S = 1.1384 ±0.1042, but that bin doesn't pass this test, so the table omits it.

| Energy (meV) | THz | S (fm² per meV and atom) | Standard error of S over ten batches of directions |
| --- | --- | --- | --- |
| 6.1 | 1.47 | 0.5471 | ±0.0082 |
| 9.6 | 2.31 | 0.4071 | ±0.0130 |
| 11.9 | 2.87 | 0.4574 | ±0.0110 |
| 16.5 | 3.99 | 0.2726 | ±0.0056 |
| 18.8 | 4.55 | 0.3630 | ±0.0050 |
| 20.6 | 4.97 | 0.3314 | ±0.0091 |
| 21.7 | 5.25 | 0.2949 | ±0.0085 |
| 22.9 | 5.53 | 0.4204 | ±0.0052 |
| 25.2 | 6.09 | 0.2554 | ±0.0042 |
| 44.3 | 10.71 | 0.1557 | ±0.0031 |

### Limits

As a test, six supercells were drawn from the harmonic phonons' own distribution of displacements, with zero-point motion. This is the rms force that the harmonic constants miss in them, as a share of the whole, at the first of 100, 300 and 600 K where it passes 40%. A large share need not shift an element's mean frequency much.

| T (K) | All atoms of S13 | Cl | Pt | Pb |
| --- | --- | --- | --- | --- |
| 300 | 34% | 34% | 18% | 52% |
| 600 | 43% | 43% | 23% | 60% |

The bars cover the sampling alone. Incoherent scattering, absorption, scattering by several phonons and the modes' widths are left out, as is which Q and E an instrument can reach. With the force constants interpolated between the supercell's own wave vectors, S13 has imaginary modes down to 0.28i THz, which are left out of any sum that meets them. At q = (1/8, −3/8, 1/4) in the conventional cell's reciprocal axes, interpolation gives 0.28i THz, and a supercell that holds that wave vector gives 0.46 THz. So that mode is an artefact of the interpolation. In S13 43% of the rms force at 600 K isn't harmonic, so its values at that temperature and above are rough. For Pb in S13 52% of the rms force isn't harmonic at 300 K, so that element's motion is rough from there. No separate long-range electric term is added to the phonons, so the splitting of longitudinal from transverse optical modes is missing at Γ and rough near it.

## Local structure and the atoms' vibrations of polymorph S13

The phonons here are calculated in the learned interatomic potential that was used for the structure search.

Total scattering and X-ray absorption fine structure see distances between atoms, blurred by vibration. Neighbours tend to move together, so the blur is less than their separate motions would give. For two atoms joined by the unit vector d, the mean square relative displacement is σ² = d·U₁·d + d·U₂·d − 2⟨(d·u₁)(d·u₂)⟩, where U is an atom's own mean square displacement and the last term is summed over all the phonons with their phases.

### Polymorph S13

The phonons are the learned potential's, from a supercell of 252 atoms and a mesh of 10×8×8 wave vectors. Distances are those of its static structure, with no thermal expansion.

#### Near contacts

Each row is a set of contacts that symmetry makes equal, in the first shell of its two elements. Two elements are listed if their shortest distance is within 1.25 times the larger of their nearest-neighbour distances. A shell ends at the widest gap in their distances that begins within 1.35 times the shortest. σ² is in Å². The last column is the share of the two atoms' separate motion at 300 K that their moving together removes.

| Pair | Length (Å) | In the primitive cell | σ² at 20 K | σ² at 100 K | σ² at 200 K | σ² at 300 K | σ² at 450 K | σ² at 600 K | Correlation |
| --- | --- | --- | --- | --- | --- | --- | --- | --- | --- |
| Pt–Cl | 2.299 | 2 | 0.0016 | 0.0016 | 0.0019 | 0.0024 | 0.0033 | 0.0042 | 93% |
| Pt–Cl | 2.307 | 2 | 0.0016 | 0.0017 | 0.0020 | 0.0025 | 0.0034 | 0.0044 | 92% |
| Pt–Cl | 2.313 | 2 | 0.0016 | 0.0017 | 0.0020 | 0.0025 | 0.0034 | 0.0044 | 94% |
| Pt–Cl | 2.313 | 2 | 0.0016 | 0.0017 | 0.0020 | 0.0026 | 0.0035 | 0.0045 | 92% |
| Pt–Cl | 2.320 | 2 | 0.0017 | 0.0018 | 0.0021 | 0.0027 | 0.0037 | 0.0047 | 94% |
| Pt–Cl | 2.334 | 2 | 0.0017 | 0.0018 | 0.0022 | 0.0028 | 0.0038 | 0.0049 | 92% |
| Pb–Cl | 2.636 | 2 | 0.0028 | 0.0038 | 0.0059 | 0.0084 | 0.0122 | 0.0161 | 90% |
| Pb–Cl | 2.659 | 2 | 0.0028 | 0.0035 | 0.0054 | 0.0076 | 0.0111 | 0.0146 | 88% |
| Pb–Cl | 2.737 | 2 | 0.0032 | 0.0046 | 0.0074 | 0.0106 | 0.0156 | 0.0206 | 74% |
| Pb–Cl | 2.756 | 2 | 0.0036 | 0.0055 | 0.0093 | 0.0135 | 0.0198 | 0.0263 | 75% |
| Pb–Cl | 2.867 | 2 | 0.0042 | 0.0067 | 0.0115 | 0.0167 | 0.0247 | 0.0327 | 71% |
| Pb–Cl | 2.886 | 2 | 0.0041 | 0.0073 | 0.0129 | 0.0188 | 0.0278 | 0.0369 | 67% |
| Pb–Cl | 2.888 | 2 | 0.0051 | 0.0106 | 0.0194 | 0.0285 | 0.0424 | 0.0564 | 57% |
| Pb–Cl | 2.891 | 2 | 0.0044 | 0.0082 | 0.0146 | 0.0213 | 0.0316 | 0.0419 | 74% |
| Pb–Cl | 2.937 | 2 | 0.0045 | 0.0082 | 0.0145 | 0.0212 | 0.0315 | 0.0418 | 67% |
| Pb–Cl | 2.951 | 2 | 0.0038 | 0.0060 | 0.0103 | 0.0150 | 0.0221 | 0.0292 | 72% |
| Pb–Cl | 2.954 | 2 | 0.0044 | 0.0078 | 0.0138 | 0.0202 | 0.0299 | 0.0397 | 63% |
| Pb–Cl | 2.967 | 2 | 0.0058 | 0.0133 | 0.0247 | 0.0365 | 0.0544 | 0.0723 | 54% |
| Pb–Cl | 3.047 | 2 | 0.0049 | 0.0103 | 0.0188 | 0.0277 | 0.0412 | 0.0547 | 48% |
| Pb–Cl | 3.089 | 2 | 0.0057 | 0.0133 | 0.0248 | 0.0367 | 0.0546 | 0.0727 | 46% |
| Pb–Cl | 3.096 | 2 | 0.0056 | 0.0118 | 0.0218 | 0.0322 | 0.0480 | 0.0638 | 60% |
| Pb–Cl | 3.124 | 2 | 0.0046 | 0.0087 | 0.0156 | 0.0228 | 0.0338 | 0.0450 | 54% |

Where a shell is narrow, a measurement sees its thermal σ² and the static variance of its lengths added together. By kind, and split at any gap of over 0.2 Å, these are:

| Pair | Contacts in the primitive cell | Mean length (Å) | Static variance (Å²) | Thermal σ² at 20 K (Å²) | At 300 K | Range of lengths (Å) | Range of σ² at 300 K |
| --- | --- | --- | --- | --- | --- | --- | --- |
| Pt–Cl | 12 | 2.314 | 0.0001 | 0.0017 | 0.0026 | 2.299 to 2.334 | 0.0024 to 0.0028 |
| Pb–Cl | 32 | 2.905 | 0.0208 | 0.0044 | 0.0211 | 2.636 to 3.124 | 0.0076 to 0.0367 |

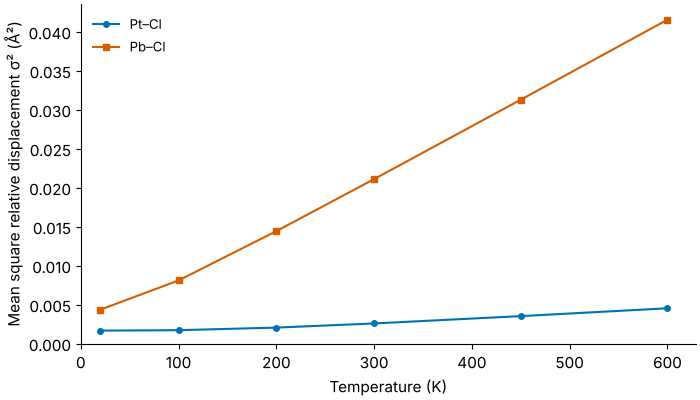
The mean σ² of each kind of near contact in S13. A stiff bond has a small value that rises slowly.

#### Pair distribution

Every pair within 13.5 Å adds a Gaussian of variance σ² at its distance. With ρᵢⱼ(r) the pairs of two elements per Å and per atom, each counted from both of its atoms, ρ the atoms per Å³ and w an element's weight, G(r) = Σ wᵢ·wⱼ·ρᵢⱼ(r)/(⟨w⟩²·r) − 4πr·ρ. Here ρ = 1/25.260. For X-rays w is taken as the atomic number, and for neutrons it is the natural element's scattering length in pymatgen's table. At 300 K, in 1/Å²:

| r (Å) | X-rays | neutrons |
| --- | --- | --- |
| 1.20 | −0.60 | −0.60 |
| 1.30 | −0.65 | −0.65 |
| 1.40 | −0.70 | −0.70 |
| 1.50 | −0.75 | −0.75 |
| 1.60 | −0.80 | −0.80 |
| 1.70 | −0.85 | −0.85 |
| 1.80 | −0.90 | −0.90 |
| 1.90 | −0.95 | −0.95 |
| 2.00 | −0.99 | −0.99 |
| 2.10 | −1.04 | −1.04 |
| 2.20 | −0.82 | −0.83 |
| 2.30 | 1.81 | 1.66 |
| 2.40 | −0.42 | −0.46 |
| 2.50 | −1.01 | −1.04 |
| 2.60 | −0.47 | −0.56 |
| 2.70 | 0.01 | −0.15 |
| 2.80 | 0.17 | 0.00 |
| 2.90 | 0.27 | 0.11 |
| 3.00 | 0.16 | 0.18 |
| 3.10 | −0.04 | 0.63 |
| 3.20 | −0.07 | 1.73 |
| 3.30 | −0.12 | 2.35 |
| 3.40 | −0.31 | 1.91 |
| 3.50 | −0.48 | 1.25 |
| 3.60 | −0.52 | 0.77 |
| 3.70 | −0.47 | 0.32 |
| 3.80 | −0.35 | −0.09 |
| 3.90 | −0.23 | −0.43 |
| 4.00 | −0.16 | −0.68 |
| 4.10 | −0.14 | −0.83 |
| 4.20 | −0.03 | −0.87 |
| 4.30 | 0.18 | −0.85 |
| 4.40 | 0.34 | −0.85 |
| 4.50 | 0.41 | −0.78 |
| 4.60 | 0.53 | −0.34 |
| 4.70 | 0.52 | −0.49 |
| 4.80 | 0.48 | −0.67 |
| 4.90 | 0.39 | −0.62 |
| 5.00 | 0.16 | −0.58 |
| 5.10 | −0.11 | −0.51 |
| 5.20 | −0.29 | −0.34 |
| 5.30 | −0.30 | −0.07 |
| 5.40 | −0.15 | 0.22 |
| 5.50 | 0.02 | 0.42 |
| 5.60 | 0.10 | 0.50 |
| 5.70 | 0.09 | 0.53 |
| 5.80 | 0.12 | 0.59 |
| 5.90 | 0.21 | 0.68 |
| 6.00 | 0.26 | 0.72 |
| 6.10 | 0.21 | 0.69 |
| 6.20 | 0.15 | 0.63 |
| 6.30 | 0.18 | 0.63 |
| 6.40 | 0.26 | 0.69 |
| 6.50 | 0.29 | 0.71 |
| 6.60 | 0.21 | 0.60 |
| 6.70 | 0.05 | 0.34 |
| 6.80 | −0.09 | 0.01 |
| 6.90 | −0.11 | −0.27 |
| 7.00 | −0.01 | −0.44 |
| 7.10 | 0.13 | −0.54 |
| 7.20 | 0.21 | −0.60 |
| 7.30 | 0.17 | −0.69 |
| 7.40 | 0.00 | −0.81 |
| 7.50 | −0.25 | −0.94 |
| 7.60 | −0.51 | −1.00 |
| 7.70 | −0.66 | −0.94 |
| 7.80 | −0.66 | −0.78 |
| 7.90 | −0.53 | −0.56 |
| 8.00 | −0.36 | −0.31 |

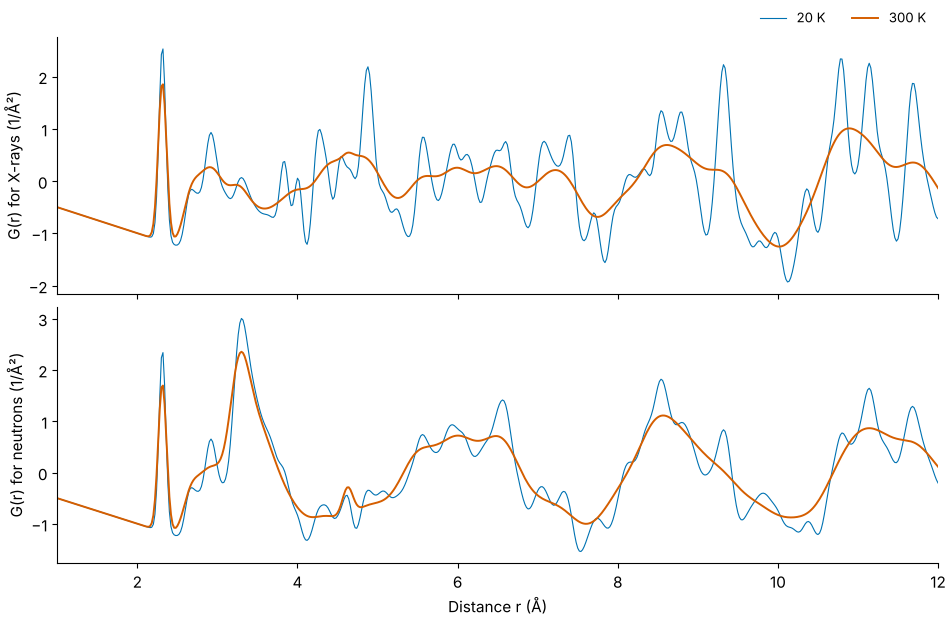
The reduced pair distribution function of S13 at 20 and 300 K, weighted for X-rays and for neutrons. The peaks' widths come from harmonic vibration alone, with no instrument's blur.

#### Kinetic energies and isotopes

An atom's kinetic energy K is half of its share of every mode's energy, and its mean force constant is its mass times its mean square angular frequency. K exceeds the classical 3kT/2 by an amount that, when hot, goes as the force constant over the mass, so among one element's sites the stiffest draws the heavy isotopes most. Modes too soft to count elsewhere are given their classical energy here. For a nominal isotope one unit heavier than the element's mean mass m, whether or not it has one, ln β = (K/kT − 3/2)/(m + 1), to first order in the mass. For the first site below at 300 K that is (42.232/25.852 − 1.5)/(35.45 + 1) = 3.67×10⁻³. Between two phases at equilibrium the difference of their 1000 ln β is the vibrational part of the fractionation, per thousand. In the heaviest elements the nucleus's size matters more.

| Element | Atoms | Nearest neighbour (Å) | K at 20 K (meV) | K at 300 K | K at 600 K | Force constant (N/m) | 1000 ln β at 300 K | At 600 K |
| --- | --- | --- | --- | --- | --- | --- | --- | --- |
| Cl | 2 | 2.334 | 18.409 | 42.232 | 79.321 | 100 | 3.67 | 0.94 |
| Cl | 2 | 2.313 | 18.782 | 42.451 | 79.439 | 107 | 3.90 | 1.00 |
| Cl | 2 | 2.756 | 13.753 | 40.650 | 78.502 | 53 | 1.99 | 0.50 |
| Cl | 2 | 2.636 | 14.471 | 40.809 | 78.584 | 58 | 2.16 | 0.55 |
| Cl | 2 | 2.659 | 14.450 | 40.800 | 78.579 | 58 | 2.15 | 0.54 |
| Cl | 2 | 2.737 | 13.603 | 40.578 | 78.465 | 51 | 1.91 | 0.48 |
| Cl | 2 | 2.320 | 18.282 | 42.241 | 79.328 | 100 | 3.67 | 0.94 |
| Cl | 2 | 2.299 | 18.091 | 42.377 | 79.404 | 105 | 3.82 | 0.98 |
| Cl | 2 | 2.313 | 19.170 | 42.576 | 79.503 | 110 | 4.03 | 1.03 |
| Cl | 2 | 2.307 | 18.489 | 42.360 | 79.392 | 104 | 3.80 | 0.97 |
| Pt | 2 | 2.299 | 15.045 | 41.741 | 79.079 | 476 | 0.58 | 0.15 |
| Pb | 2 | 2.659 | 5.744 | 39.154 | 77.745 | 62 | 0.07 | 0.02 |
| Pb | 2 | 2.636 | 5.607 | 39.132 | 77.734 | 59 | 0.07 | 0.02 |
| Pb | 2 | 2.737 | 5.973 | 39.160 | 77.748 | 63 | 0.07 | 0.02 |

### Limits

As a test, six supercells were drawn from the harmonic phonons' own distribution of displacements, with zero-point motion. This is the rms force that the harmonic constants miss in them, as a share of the whole, at the first of 100, 300 and 600 K where it passes 40%. A large share need not shift an element's mean frequency much.

| T (K) | All atoms of S13 | Cl | Pt | Pb |
| --- | --- | --- | --- | --- |
| 300 | 34% | 34% | 18% | 52% |
| 600 | 43% | 43% | 23% | 60% |

The motion is harmonic, so the peaks are symmetric. These values have no error bar of their own. With the force constants interpolated between the supercell's own wave vectors, S13 has imaginary modes down to 0.28i THz, which are left out of any sum that meets them. At q = (1/8, −3/8, 1/4) in the conventional cell's reciprocal axes, interpolation gives 0.28i THz, and a supercell that holds that wave vector gives 0.46 THz. So that mode is an artefact of the interpolation. In S13 43% of the rms force at 600 K isn't harmonic, so its values at that temperature and above are rough. For Pb in S13 52% of the rms force isn't harmonic at 300 K, so that element's motion is rough from there. No separate long-range electric term is added to the phonons, so the splitting of longitudinal from transverse optical modes is missing at Γ and rough near it. The Pb–Cl shell has no clear end, as the next distance after 3.124 Å is 3.267 Å.
